# Simulated properties of LiInAgAuI6, polymorph S79

The nominal charges in LiInAgAuI6 are Li +1, In +3, Ag +1, Au +1 and I -1. A structure search gave the polymorphs and their orderings their names. “The learned potential” is the interatomic potential of that search. These logs supplement a report on the compound, whose other calculations supply the inputs that aren't derived here.

S79, an ordered state, as relaxed in r²SCAN+rVV10 with no U, in fractional coordinates:
P1; a 6.036, b 7.687, c 35.058, α 94.2, β 90.0, γ 113.0
Li 0.597 0.118 0.962
Li 0.054 0.055 0.469
Li 0.257 0.452 0.295
Li 0.444 0.798 0.123
In 0.476 0.880 0.547
In 0.176 0.277 0.882
In 0.017 0.958 0.042
In 0.145 0.249 0.382
Ag 0.790 0.442 0.798
Ag 0.710 0.579 0.714
Ag 0.927 0.708 0.632
Ag 0.261 0.635 0.210
Au 0.249 0.506 0.754
Au 0.320 0.650 0.674
Au 0.797 0.552 0.249
Au 0.877 0.711 0.171
I 0.195 0.814 0.981
I 0.171 0.907 0.701
I 0.644 0.753 0.787
I 0.067 0.576 0.563
I 0.384 0.188 0.529
I 0.341 0.137 0.819
I 0.842 0.251 0.727
I 0.498 0.421 0.943
I 0.782 0.015 0.609
I 0.771 0.975 0.900
I 0.466 0.402 0.642
I 0.074 0.582 0.865
I 0.651 0.745 0.484
I 0.699 0.957 0.193
I 0.187 0.782 0.285
I 0.615 0.656 0.060
I 0.918 0.261 0.023
I 0.846 0.153 0.318
I 0.376 0.306 0.226
I 0.946 0.352 0.446
I 0.329 0.098 0.104
I 0.241 0.948 0.403
I 0.037 0.476 0.137
I 0.549 0.545 0.362
Li has 4 I at 2.73–2.81 Å; In has 4 I at 2.74–2.75 Å; Ag has 4 I at 2.81–3.00 Å; Au has 2 I at 2.58–2.59 Å.
By those neighbours, no two Li share an anion; no two In share an anion; the Ag polyhedra share edges with one another and form isolated groups; no two Au share an anion. All the bonds between cations and anions together form sheets.

A calculation below may use another cell or other axes, or relax the structure again.

## Thermal expansion and heat capacity of polymorph S79

The phonons here are calculated in the learned interatomic potential that was used for the structure search.

A harmonic crystal doesn't expand. A real one does because its frequencies change with strain, so that straining it can lower the phonons' free energy at the cost of some elastic energy. Two routes are taken. The first expands to first order about the static structure, which gives every direction. The second finds the least of the free energy over several volumes, which also gives the bulk modulus against temperature, but it keeps the static shape of the cell at each volume. Neither includes the change of frequency that the phonons' own amplitudes bring.

### Polymorph S79

The structure (P1, 40 atoms) was taken from DFT and relaxed again in the learned potential, since phonons need a structure at rest in the forces that are used. Its volume went from 37.307 to 36.286 Å³ per atom, a change of −2.7%, and the furthest that an atom moved within the cell was 0.098 Å. The conventional cell is then a = 6.071, b = 7.566 and c = 34.617 Å, with α = 94.6°, β = 90.0° and γ = 113.6°.

The force constants come from moving each of the 40 atoms of the primitive cell by ±0.02 Å along three axes, in a supercell of 320 atoms whose shortest repeat is 18.4 Å. On a mesh of 14×12×2 wave vectors, which avoids Γ, the frequencies reach 9.72 THz and average 3.00 THz. The lowest is 0.06 THz, so none is imaginary.

The mesh's modes are spread as follows, per atom of the crystal. Each mode is divided among the elements by their shares of its kinetic energy.

| Frequency (THz) | All | Li | Ag | In | I | Au |
| --- | --- | --- | --- | --- | --- | --- |
| 0.00 to 0.32 | 0.0176 | 0.0001 | 0.0017 | 0.0016 | 0.0110 | 0.0031 |
| 0.32 to 0.65 | 0.1832 | 0.0009 | 0.0234 | 0.0138 | 0.1117 | 0.0333 |
| 0.65 to 0.97 | 0.3884 | 0.0022 | 0.0498 | 0.0303 | 0.2523 | 0.0538 |
| 0.97 to 1.30 | 0.4176 | 0.0022 | 0.0437 | 0.0267 | 0.2796 | 0.0653 |
| 1.30 to 1.62 | 0.3193 | 0.0024 | 0.0241 | 0.0167 | 0.1998 | 0.0763 |
| 1.62 to 1.94 | 0.2243 | 0.0018 | 0.0095 | 0.0279 | 0.1756 | 0.0096 |
| 1.94 to 2.27 | 0.1128 | 0.0004 | 0.0137 | 0.0053 | 0.0921 | 0.0013 |
| 2.27 to 2.59 | 0.1369 | 0.0002 | 0.0276 | 0.0037 | 0.1032 | 0.0022 |
| 2.59 to 2.92 | 0.1298 | 0.0002 | 0.0349 | 0.0007 | 0.0931 | 0.0009 |
| 2.92 to 3.24 | 0.0702 | 0.0000 | 0.0160 | 0.0004 | 0.0532 | 0.0005 |
| 3.24 to 3.57 | 0.0024 | 0.0000 | 0.0013 | 0.0000 | 0.0010 | 0.0000 |
| 3.57 to 3.89 | 0.0976 | 0.0001 | 0.0487 | 0.0002 | 0.0475 | 0.0011 |
| 3.89 to 4.21 | 0.1000 | 0.0001 | 0.0012 | 0.0001 | 0.0986 | 0.0000 |
| 4.54 to 4.86 | 0.1000 | 0.0002 | 0.0034 | 0.0001 | 0.0960 | 0.0002 |
| 5.19 to 5.51 | 0.1594 | 0.0051 | 0.0001 | 0.0850 | 0.0691 | 0.0001 |
| 5.51 to 5.83 | 0.0711 | 0.0007 | 0.0000 | 0.0407 | 0.0295 | 0.0002 |
| 5.83 to 6.16 | 0.1573 | 0.0013 | 0.0006 | 0.0420 | 0.0680 | 0.0454 |
| 6.16 to 6.48 | 0.0122 | 0.0001 | 0.0000 | 0.0002 | 0.0057 | 0.0063 |
| 6.81 to 7.13 | 0.0092 | 0.0079 | 0.0000 | 0.0005 | 0.0008 | 0.0000 |
| 7.13 to 7.45 | 0.0277 | 0.0246 | 0.0000 | 0.0010 | 0.0020 | 0.0001 |
| 7.45 to 7.78 | 0.0295 | 0.0269 | 0.0000 | 0.0008 | 0.0017 | 0.0000 |
| 7.78 to 8.10 | 0.0086 | 0.0076 | 0.0000 | 0.0004 | 0.0006 | 0.0000 |
| 8.10 to 8.43 | 0.0420 | 0.0398 | 0.0000 | 0.0004 | 0.0017 | 0.0001 |
| 8.43 to 8.75 | 0.0557 | 0.0532 | 0.0000 | 0.0005 | 0.0019 | 0.0000 |
| 8.75 to 9.07 | 0.0062 | 0.0060 | 0.0000 | 0.0000 | 0.0002 | 0.0000 |
| 9.07 to 9.40 | 0.0606 | 0.0580 | 0.0000 | 0.0007 | 0.0018 | 0.0000 |
| 9.40 to 9.72 | 0.0606 | 0.0581 | 0.0000 | 0.0005 | 0.0020 | 0.0000 |

#### Heat capacity and entropy

With x = hν/kT, a mode adds k·x²eˣ/(eˣ − 1)² to the heat capacity, k[x/(eˣ − 1) − ln(1 − e⁻ˣ)] to the entropy, and hν/2 + kT ln(1 − e⁻ˣ) to the free energy. These are averaged over the mesh, and given per atom. The mean square frequency is 15.26 THz², which corresponds to a Debye temperature of (h/k)·√(5⟨ν²⟩/3) = 242 K.

| T (K) | Free energy (meV) | Energy (meV) | Entropy (k) | Cv (k) | Cv (J/(g K)) |
| --- | --- | --- | --- | --- | --- |
| 0 | 18.60 | 18.60 | 0.0000 | 0.0000 | 0.0000 |
| 30 | 17.61 | 20.22 | 1.0099 | 1.3336 | 0.0933 |
| 40 | 16.55 | 21.49 | 1.4340 | 1.6133 | 0.1129 |
| 50 | 15.15 | 22.98 | 1.8177 | 1.8255 | 0.1278 |
| 75 | 10.32 | 27.34 | 2.6341 | 2.1968 | 0.1537 |
| 100 | 3.91 | 32.35 | 3.3007 | 2.4316 | 0.1702 |
| 125 | −3.82 | 37.76 | 3.8609 | 2.5844 | 0.1809 |
| 150 | −12.67 | 43.45 | 4.3417 | 2.6866 | 0.1880 |
| 200 | −33.15 | 55.31 | 5.1330 | 2.8068 | 0.1964 |
| 250 | −56.68 | 67.56 | 5.7668 | 2.8704 | 0.2009 |
| 300 | −82.70 | 80.01 | 6.2937 | 2.9074 | 0.2035 |
| 350 | −110.81 | 92.59 | 6.7438 | 2.9307 | 0.2051 |
| 400 | −140.73 | 105.25 | 7.1362 | 2.9462 | 0.2062 |
| 450 | −172.24 | 117.97 | 7.4839 | 2.9570 | 0.2070 |
| 500 | −205.17 | 130.73 | 7.7959 | 2.9649 | 0.2075 |
| 600 | −274.75 | 156.33 | 8.3374 | 2.9752 | 0.2082 |
| 700 | −348.62 | 182.00 | 8.7966 | 2.9815 | 0.2087 |
| 800 | −426.18 | 207.71 | 9.1950 | 2.9856 | 0.2090 |
| 900 | −506.96 | 233.45 | 9.5468 | 2.9885 | 0.2092 |
| 1000 | −590.61 | 259.21 | 9.8618 | 2.9905 | 0.2093 |

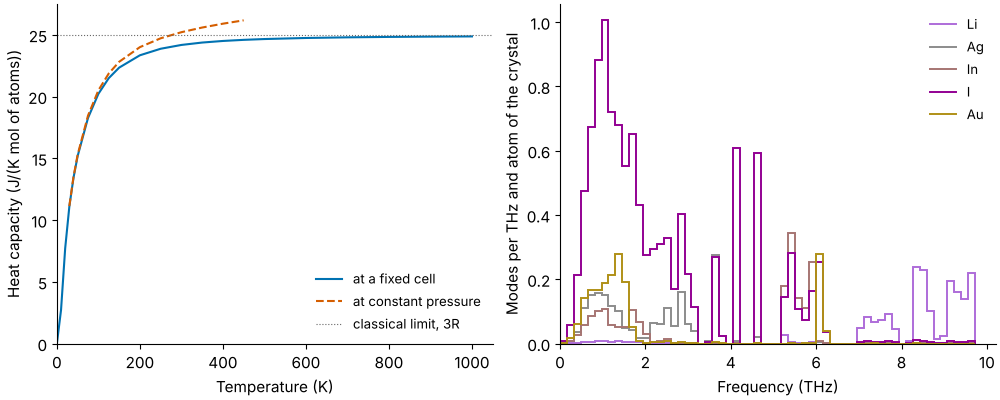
The lattice's heat capacity in S79 (left), and the density of the phonons from which it comes, divided among the elements by their shares of each mode's kinetic energy (right). The curve at constant pressure ends before the strain from warming passes 1.7% in the mean or 3% in one direction.

#### Stiffness

The cell was strained by ±0.6% in each of the six Voigt directions, with shears as engineering strains, and its atoms were relaxed each time. x, y and z are the Cartesian axes in which the conventional cell's unit vectors are a = (1.000, 0.000, 0.000), b = (−0.400, 0.916, 0.000), c = (−0.001, −0.089, 0.996). Stresses are in GPa, and positive in tension.

| Strain | xx | yy | zz | yz | xz | xy | Energy (meV/atom) | Largest shift (Å) |
| --- | --- | --- | --- | --- | --- | --- | --- | --- |
| +xx | 0.093 | 0.064 | 0.060 | 0.001 | 0.000 | 0.001 | 0.065 | 0.015 |
| −xx | −0.097 | −0.069 | −0.063 | −0.002 | 0.000 | −0.001 | 0.067 | 0.015 |
| +yy | 0.064 | 0.092 | 0.043 | −0.006 | 0.000 | 0.000 | 0.065 | 0.012 |
| −yy | −0.069 | −0.099 | −0.045 | 0.007 | 0.000 | 0.000 | 0.068 | 0.012 |
| +zz | 0.060 | 0.043 | 0.107 | 0.003 | −0.002 | 0.001 | 0.074 | 0.022 |
| −zz | −0.063 | −0.046 | −0.115 | −0.005 | 0.002 | −0.001 | 0.077 | 0.021 |
| +yz | 0.001 | −0.007 | 0.004 | 0.031 | 0.000 | 0.000 | 0.023 | 0.007 |
| −yz | −0.002 | 0.006 | −0.005 | −0.031 | 0.001 | 0.000 | 0.023 | 0.007 |
| +xz | −0.001 | 0.000 | −0.003 | 0.000 | 0.042 | 0.007 | 0.028 | 0.019 |
| −xz | −0.001 | −0.001 | 0.002 | 0.001 | −0.042 | −0.007 | 0.028 | 0.019 |
| +xy | −0.001 | −0.001 | 0.000 | 0.000 | 0.007 | 0.052 | 0.035 | 0.017 |
| −xy | −0.002 | −0.002 | −0.001 | 0.000 | −0.007 | −0.052 | 0.035 | 0.017 |

Each column of the stiffness is the difference between two such stresses over 0.012. So C₁₁ = (0.093 − (−0.097))/0.012 = 15.8 GPa. Making the matrix symmetric and giving it the relaxed structure's symmetry changes no entry by more than 0.1 GPa.

| C (GPa) | xx | yy | zz | yz | xz | xy |
| --- | --- | --- | --- | --- | --- | --- |
| xx | 15.8 | 11.1 | 10.3 | 0.3 | 0.0 | 0.1 |
| yy | 11.1 | 15.9 | 7.3 | −1.1 | 0.0 | 0.1 |
| zz | 10.3 | 7.3 | 18.5 | 0.7 | −0.4 | 0.1 |
| yz | 0.3 | −1.1 | 0.7 | 5.1 | −0.1 | 0.0 |
| xz | 0.0 | 0.0 | −0.4 | −0.1 | 6.9 | 1.2 |
| xy | 0.1 | 0.1 | 0.1 | 0.0 | 1.2 | 8.7 |

Its least eigenvalue is 3.8 GPa, so it resists every strain. Its inverse is the compliance S, and one over the sum of S's upper left nine entries is the static bulk modulus under even pressure, 11.9 GPa.

#### Grüneisen parameters

The force constants were calculated again in each of the twelve strained cells. A mode with eigenvector e and angular frequency ω then has γᵢ = −⟨e|∂D/∂εᵢ|e⟩/(2ω²) = −∂ln ω/∂εᵢ, where D is the dynamical matrix, and its volume parameter is the mean of γ along x, y and z. The optical modes at Γ are these. Modes within 0.005 THz share their mean. No separate long-range electric term is added to the phonons, so the splitting of longitudinal from transverse optical modes is missing at Γ and rough near it.

| Mode | THz | Mostly | γ xx | γ yy | γ zz | γ volume |
| --- | --- | --- | --- | --- | --- | --- |
| 4 | 0.25 | I 55% | 2.06 | 1.90 | 2.39 | 2.12 |
| 5 | 0.30 | I 70% | 3.23 | 2.58 | 2.91 | 2.91 |
| 6 | 0.30 | I 67% | 3.23 | 2.58 | 2.91 | 2.91 |
| 7 | 0.35 | I 67% | 2.24 | 2.31 | 2.66 | 2.40 |
| 8 | 0.48 | I 54% | 2.32 | 1.84 | 5.10 | 3.09 |
| 9 | 0.51 | I 73% | 2.97 | 3.14 | 4.27 | 3.46 |
| 10 | 0.52 | I 61% | 2.23 | 2.30 | 2.12 | 2.22 |
| 11 | 0.54 | I 67% | 1.90 | 2.26 | 4.58 | 2.91 |
| 12 | 0.62 | I 65% | 2.58 | 3.02 | 2.34 | 2.65 |
| 13 | 0.63 | I 67% | 2.66 | 2.90 | 2.39 | 2.65 |
| 14 | 0.69 | I 62% | 3.19 | 2.53 | 2.36 | 2.70 |
| 15 | 0.73 | I 68% | 2.39 | 3.11 | 2.25 | 2.59 |
| 16 | 0.81 | I 59% | 2.74 | 3.06 | 1.86 | 2.55 |
| 17 | 0.84 | I 65% | 2.08 | 2.26 | 2.40 | 2.25 |
| 18 | 0.84 | I 55% | 2.73 | 3.23 | 1.07 | 2.34 |
| 19 | 0.85 | I 62% | 3.44 | 3.35 | 3.14 | 3.31 |
| 20 | 0.90 | I 73% | 2.22 | 1.72 | 3.28 | 2.41 |
| 21 | 0.91 | I 64% | 1.63 | 2.25 | 3.01 | 2.30 |
| 22 | 0.92 | I 60% | 2.23 | 1.93 | 2.66 | 2.27 |
| 23 | 0.97 | I 69% | 1.63 | 2.17 | 1.79 | 1.86 |
| 24 | 0.98 | I 71% | 2.14 | 1.91 | 1.48 | 1.84 |
| 25 | 1.03 | I 71% | 2.04 | 2.00 | 1.53 | 1.86 |
| 26 | 1.03 | I 72% | 2.04 | 2.00 | 1.53 | 1.86 |
| 27 | 1.06 | I 78% | 0.85 | 1.65 | 1.35 | 1.28 |
| 28 | 1.08 | I 48% | 1.59 | 2.07 | 1.23 | 1.63 |
| 29 | 1.10 | I 64% | 1.00 | 1.74 | 1.44 | 1.39 |
| 30 | 1.13 | I 50% | 1.76 | 2.52 | 0.75 | 1.68 |
| 31 | 1.14 | I 60% | 1.53 | 2.40 | 0.91 | 1.61 |
| 32 | 1.14 | I 54% | 1.53 | 2.40 | 0.91 | 1.61 |
| 33 | 1.21 | I 79% | 2.04 | 1.73 | 1.86 | 1.88 |
| 34 | 1.22 | I 74% | 1.73 | 2.21 | 0.98 | 1.64 |
| 35 | 1.24 | Au 40% | 2.11 | 1.66 | −0.35 | 1.14 |
| 36 | 1.25 | I 70% | 2.33 | 2.00 | 1.85 | 2.06 |
| 37 | 1.27 | I 91% | 3.65 | 2.21 | 2.05 | 2.63 |
| 38 | 1.31 | I 70% | 1.45 | 1.06 | 0.61 | 1.04 |
| 39 | 1.32 | I 75% | 2.48 | 1.46 | 1.52 | 1.82 |
| 40 | 1.34 | I 65% | 1.90 | 1.34 | 0.93 | 1.39 |
| 41 | 1.39 | Au 59% | 0.64 | 0.78 | 1.69 | 1.04 |
| 42 | 1.40 | Au 53% | 0.64 | 0.78 | 1.69 | 1.04 |
| 43 | 1.40 | Au 49% | 1.18 | 1.10 | 1.22 | 1.17 |
| 44 | 1.43 | I 59% | 0.84 | 0.92 | 0.55 | 0.77 |
| 45 | 1.45 | I 65% | 0.75 | 0.98 | 0.62 | 0.78 |
| 46 | 1.49 | I 68% | 1.16 | 1.07 | 0.90 | 1.05 |
| 47 | 1.51 | I 88% | 1.46 | 0.71 | 0.85 | 1.01 |
| 48 | 1.52 | I 81% | 1.41 | 0.81 | 1.09 | 1.10 |
| 49 | 1.55 | I 78% | 1.33 | 0.66 | 1.04 | 1.01 |
| 50 | 1.57 | I 68% | 2.42 | 1.75 | 0.71 | 1.63 |
| 51 | 1.59 | I 80% | 1.58 | 1.17 | 0.61 | 1.12 |
| 52 | 1.60 | I 76% | 1.35 | 1.05 | 0.58 | 1.00 |
| 53 | 1.62 | I 63% | 1.43 | 1.01 | 0.70 | 1.05 |
| 54 | 1.63 | I 76% | 1.43 | 1.01 | 0.70 | 1.05 |
| 55 | 1.64 | I 66% | 0.89 | 0.95 | 0.53 | 0.79 |
| 56 | 1.65 | I 70% | 1.17 | 1.07 | 0.78 | 1.01 |
| 57 | 1.70 | I 67% | 0.98 | 0.92 | 0.28 | 0.73 |
| 58 | 1.73 | I 80% | 1.06 | 1.14 | 0.81 | 1.00 |
| 59 | 1.75 | I 79% | 0.69 | 0.85 | 0.62 | 0.72 |
| 60 | 1.77 | I 75% | 0.51 | 0.75 | 0.52 | 0.59 |
| 61 | 1.79 | I 77% | 0.64 | 0.94 | 0.78 | 0.79 |
| 62 | 1.83 | I 84% | 0.49 | 0.88 | 0.46 | 0.61 |
| 63 | 1.89 | I 81% | 0.35 | 0.92 | 0.70 | 0.66 |
| 64 | 1.99 | I 88% | 0.71 | 0.83 | 0.85 | 0.80 |
| 65 | 2.19 | I 96% | 1.00 | 1.13 | 0.97 | 1.03 |
| 66 | 2.27 | I 72% | 1.15 | 1.15 | 0.27 | 0.86 |
| 67 | 2.27 | I 79% | 1.15 | 1.15 | 0.27 | 0.86 |
| 68 | 2.34 | I 55% | 1.27 | 1.95 | 0.39 | 1.20 |
| 69 | 2.37 | I 89% | 0.48 | 0.58 | 0.36 | 0.47 |
| 70 | 2.41 | I 93% | 0.90 | 1.18 | 1.36 | 1.15 |
| 71 | 2.45 | I 85% | 0.61 | 0.78 | 0.87 | 0.75 |
| 72 | 2.53 | I 61% | 0.50 | 1.00 | 1.42 | 0.97 |
| 73 | 2.74 | I 78% | 1.70 | 1.14 | 0.93 | 1.26 |
| 74 | 2.75 | I 77% | 1.70 | 1.14 | 0.93 | 1.26 |
| 75 | 2.77 | I 89% | 1.03 | 1.32 | 0.48 | 0.94 |
| 76 | 2.81 | I 55% | 0.72 | 0.82 | 1.21 | 0.91 |
| 77 | 2.87 | I 75% | 0.50 | 0.83 | 1.16 | 0.83 |
| 78 | 2.89 | I 61% | 2.33 | 1.63 | 0.39 | 1.45 |
| 79 | 2.92 | I 80% | 1.27 | 1.09 | 1.01 | 1.12 |
| 80 | 3.11 | I 70% | 0.89 | 0.64 | 1.33 | 0.95 |
| 81 | 3.58 | Ag 53% | −0.67 | 0.20 | 1.02 | 0.18 |
| 82 | 3.59 | I 52% | −0.65 | 0.36 | 0.71 | 0.14 |
| 83 | 3.71 | Ag 51% | 0.36 | 0.89 | 0.64 | 0.63 |
| 84 | 3.76 | Ag 52% | 0.39 | 0.78 | 0.98 | 0.71 |
| 85 | 4.08 | I 99% | 0.32 | 0.39 | 0.36 | 0.36 |
| 86 | 4.11 | I 99% | 0.34 | 0.37 | 0.35 | 0.35 |
| 87 | 4.11 | I 100% | 0.34 | 0.37 | 0.35 | 0.35 |
| 88 | 4.12 | I 100% | 0.22 | 0.23 | 0.24 | 0.23 |
| 89 | 4.64 | I 99% | 0.50 | 0.31 | 0.25 | 0.35 |
| 90 | 4.64 | I 93% | 0.50 | 0.31 | 0.25 | 0.35 |
| 91 | 4.66 | I 93% | 0.47 | 0.31 | 0.33 | 0.37 |
| 92 | 4.67 | I 97% | 0.63 | 0.34 | 0.32 | 0.43 |
| 93 | 5.19 | In 50% | 0.21 | 0.45 | 0.54 | 0.40 |
| 94 | 5.25 | In 52% | 0.38 | 0.18 | 0.30 | 0.29 |
| 95 | 5.31 | In 53% | −0.04 | 0.49 | 0.42 | 0.29 |
| 96 | 5.32 | In 53% | −0.02 | 0.40 | 0.35 | 0.24 |
| 97 | 5.37 | In 53% | −0.01 | 0.48 | 0.46 | 0.31 |
| 98 | 5.49 | In 55% | 0.43 | 0.30 | 0.06 | 0.26 |
| 99 | 5.61 | In 57% | 0.45 | 0.25 | 0.16 | 0.29 |
| 100 | 5.65 | In 57% | 0.43 | 0.25 | 0.15 | 0.28 |
| 101 | 5.80 | In 59% | 0.50 | 0.28 | 0.50 | 0.42 |
| 102 | 5.87 | In 60% | 0.46 | 0.32 | 0.32 | 0.37 |
| 103 | 5.93 | In 59% | 0.44 | 0.31 | 0.31 | 0.35 |
| 104 | 6.02 | In 60% | 0.17 | 0.14 | 0.00 | 0.10 |
| 105 | 6.12 | Au 51% | 0.45 | 0.29 | 0.20 | 0.32 |
| 106 | 6.13 | Au 51% | 0.45 | 0.24 | 0.17 | 0.29 |
| 107 | 6.13 | Au 52% | 0.45 | 0.24 | 0.17 | 0.29 |
| 108 | 6.14 | Au 51% | 0.47 | 0.26 | 0.15 | 0.29 |
| 109 | 7.01 | Li 85% | 0.18 | 0.86 | 1.19 | 0.74 |
| 110 | 7.28 | Li 92% | 0.05 | 0.93 | 1.16 | 0.71 |
| 111 | 7.63 | Li 90% | 0.84 | 0.72 | 1.38 | 0.98 |
| 112 | 8.27 | Li 94% | 1.13 | 0.95 | 1.56 | 1.21 |
| 113 | 8.33 | Li 95% | 0.56 | 1.06 | 1.98 | 1.20 |
| 114 | 8.50 | Li 96% | 1.25 | 0.56 | 0.75 | 0.85 |
| 115 | 8.78 | Li 96% | 1.63 | 0.65 | 0.95 | 1.08 |
| 116 | 9.13 | Li 95% | 1.08 | 0.94 | 1.24 | 1.09 |
| 117 | 9.41 | Li 96% | 1.16 | 0.96 | 2.13 | 1.42 |
| 118 | 9.47 | Li 96% | 0.98 | 0.85 | 0.99 | 0.94 |
| 119 | 9.60 | Li 97% | 0.70 | 0.79 | 0.68 | 0.72 |
| 120 | 9.65 | Li 95% | 1.41 | 1.01 | 1.45 | 1.29 |

Over the whole mesh, with the branches numbered by frequency at each wave vector:

| Branch | Range (THz) | Mean γ | Its standard deviation | Heat capacity at 300 K (k) | Mostly |
| --- | --- | --- | --- | --- | --- |
| 1 | 0.06 to 0.54 | 2.17 | 0.96 | 0.976 | I 66% |
| 2 | 0.10 to 0.55 | 2.35 | 0.83 | 0.994 | I 58% |
| 3 | 0.17 to 0.59 | 2.50 | 0.54 | 1.000 | I 60% |
| 4 | 0.21 to 0.61 | 2.50 | 0.55 | 0.999 | I 59% |
| 5 | 0.24 to 0.64 | 2.43 | 0.57 | 0.999 | I 60% |
| 6 | 0.34 to 0.65 | 2.49 | 0.48 | 0.999 | I 61% |
| 7 | 0.38 to 0.69 | 2.43 | 0.38 | 0.999 | I 60% |
| 8 | 0.43 to 0.71 | 2.44 | 0.49 | 0.999 | I 60% |
| 9 | 0.46 to 0.72 | 2.41 | 0.50 | 0.999 | I 61% |
| 10 | 0.52 to 0.73 | 2.40 | 0.49 | 0.999 | I 63% |
| 11 | 0.57 to 0.75 | 2.41 | 0.53 | 0.999 | I 63% |
| 12 | 0.62 to 0.77 | 2.37 | 0.51 | 0.999 | I 63% |
| 13 | 0.64 to 0.79 | 2.30 | 0.42 | 0.999 | I 63% |
| 14 | 0.69 to 0.81 | 2.30 | 0.41 | 0.999 | I 63% |
| 15 | 0.74 to 0.83 | 2.31 | 0.43 | 0.999 | I 65% |
| 16 | 0.78 to 0.85 | 2.17 | 0.40 | 0.999 | I 65% |
| 17 | 0.80 to 0.86 | 2.23 | 0.38 | 0.999 | I 66% |
| 18 | 0.83 to 0.88 | 2.18 | 0.37 | 0.998 | I 67% |
| 19 | 0.85 to 0.90 | 2.06 | 0.30 | 0.998 | I 67% |
| 20 | 0.87 to 0.92 | 2.05 | 0.28 | 0.998 | I 66% |
| 21 | 0.88 to 0.95 | 1.99 | 0.22 | 0.998 | I 68% |
| 22 | 0.90 to 0.97 | 1.99 | 0.22 | 0.998 | I 68% |
| 23 | 0.92 to 0.98 | 1.92 | 0.19 | 0.998 | I 69% |
| 24 | 0.94 to 1.00 | 1.94 | 0.19 | 0.998 | I 68% |
| 25 | 0.96 to 1.02 | 1.89 | 0.18 | 0.998 | I 69% |
| 26 | 0.97 to 1.04 | 1.87 | 0.19 | 0.998 | I 69% |
| 27 | 0.99 to 1.06 | 1.83 | 0.21 | 0.998 | I 69% |
| 28 | 1.00 to 1.08 | 1.78 | 0.21 | 0.998 | I 69% |
| 29 | 1.02 to 1.10 | 1.75 | 0.19 | 0.998 | I 69% |
| 30 | 1.03 to 1.12 | 1.73 | 0.17 | 0.998 | I 67% |
| 31 | 1.05 to 1.14 | 1.71 | 0.18 | 0.997 | I 68% |
| 32 | 1.07 to 1.15 | 1.67 | 0.16 | 0.997 | I 69% |
| 33 | 1.09 to 1.21 | 1.67 | 0.15 | 0.997 | I 71% |
| 34 | 1.10 to 1.22 | 1.57 | 0.20 | 0.997 | I 69% |
| 35 | 1.12 to 1.23 | 1.58 | 0.19 | 0.997 | I 68% |
| 36 | 1.13 to 1.24 | 1.60 | 0.20 | 0.997 | I 68% |
| 37 | 1.16 to 1.27 | 1.70 | 0.35 | 0.997 | I 68% |
| 38 | 1.20 to 1.31 | 1.44 | 0.22 | 0.997 | I 64% |
| 39 | 1.22 to 1.32 | 1.21 | 0.29 | 0.997 | I 60% |
| 40 | 1.23 to 1.34 | 1.22 | 0.27 | 0.997 | I 61% |
| 41 | 1.25 to 1.39 | 1.00 | 0.19 | 0.996 | I 54% |
| 42 | 1.27 to 1.40 | 1.11 | 0.21 | 0.996 | I 54% |
| 43 | 1.28 to 1.41 | 1.18 | 0.20 | 0.996 | I 57% |
| 44 | 1.30 to 1.44 | 1.16 | 0.30 | 0.996 | I 59% |
| 45 | 1.32 to 1.46 | 1.27 | 0.21 | 0.996 | I 62% |
| 46 | 1.35 to 1.49 | 1.24 | 0.31 | 0.996 | I 65% |
| 47 | 1.39 to 1.52 | 1.21 | 0.21 | 0.996 | I 69% |
| 48 | 1.40 to 1.54 | 1.20 | 0.23 | 0.995 | I 70% |
| 49 | 1.42 to 1.56 | 1.32 | 0.26 | 0.995 | I 73% |
| 50 | 1.44 to 1.58 | 1.34 | 0.30 | 0.995 | I 68% |
| 51 | 1.49 to 1.59 | 1.30 | 0.24 | 0.995 | I 56% |
| 52 | 1.53 to 1.62 | 1.38 | 0.35 | 0.995 | I 48% |
| 53 | 1.58 to 1.64 | 0.89 | 0.17 | 0.995 | I 72% |
| 54 | 1.60 to 1.65 | 0.89 | 0.15 | 0.994 | I 72% |
| 55 | 1.64 to 1.70 | 0.86 | 0.15 | 0.994 | I 74% |
| 56 | 1.65 to 1.74 | 0.88 | 0.09 | 0.994 | I 79% |
| 57 | 1.69 to 1.77 | 0.86 | 0.16 | 0.994 | I 77% |
| 58 | 1.73 to 1.79 | 0.80 | 0.19 | 0.993 | I 80% |
| 59 | 1.75 to 1.82 | 0.82 | 0.23 | 0.993 | I 79% |
| 60 | 1.76 to 1.86 | 0.68 | 0.08 | 0.993 | I 79% |
| 61 | 1.78 to 1.89 | 0.75 | 0.06 | 0.993 | I 80% |
| 62 | 1.83 to 1.98 | 0.63 | 0.07 | 0.992 | I 86% |
| 63 | 1.86 to 2.01 | 0.66 | 0.07 | 0.992 | I 85% |
| 64 | 1.99 to 2.05 | 0.86 | 0.07 | 0.991 | I 85% |
| 65 | 2.09 to 2.24 | 0.88 | 0.13 | 0.990 | I 68% |
| 66 | 2.20 to 2.28 | 0.89 | 0.11 | 0.989 | I 83% |
| 67 | 2.23 to 2.29 | 0.95 | 0.07 | 0.989 | I 87% |
| 68 | 2.27 to 2.34 | 0.96 | 0.12 | 0.989 | I 75% |
| 69 | 2.36 to 2.44 | 1.03 | 0.15 | 0.988 | I 86% |
| 70 | 2.41 to 2.46 | 0.92 | 0.18 | 0.987 | I 83% |
| 71 | 2.44 to 2.49 | 1.01 | 0.20 | 0.987 | I 74% |
| 72 | 2.52 to 2.56 | 0.94 | 0.03 | 0.986 | I 55% |
| 73 | 2.73 to 2.76 | 1.21 | 0.01 | 0.984 | I 74% |
| 74 | 2.74 to 2.77 | 1.23 | 0.02 | 0.984 | I 74% |
| 75 | 2.75 to 2.82 | 0.87 | 0.05 | 0.984 | I 61% |
| 76 | 2.79 to 2.89 | 1.03 | 0.06 | 0.983 | I 81% |
| 77 | 2.87 to 2.94 | 1.07 | 0.22 | 0.982 | I 71% |
| 78 | 2.89 to 2.95 | 1.01 | 0.26 | 0.982 | I 71% |
| 79 | 2.91 to 2.97 | 0.98 | 0.08 | 0.982 | I 80% |
| 80 | 3.11 to 3.17 | 0.88 | 0.03 | 0.979 | I 73% |
| 81 | 3.56 to 3.61 | 0.24 | 0.10 | 0.973 | Ag 53% |
| 82 | 3.58 to 3.62 | 0.28 | 0.08 | 0.973 | I 51% |
| 83 | 3.66 to 3.71 | 0.67 | 0.03 | 0.972 | I 50% |
| 84 | 3.70 to 3.75 | 0.53 | 0.13 | 0.971 | Ag 50% |
| 85 | 4.08 to 4.09 | 0.37 | 0.01 | 0.965 | I 99% |
| 86 | 4.10 to 4.13 | 0.29 | 0.05 | 0.965 | I 99% |
| 87 | 4.11 to 4.14 | 0.37 | 0.03 | 0.965 | I 98% |
| 88 | 4.12 to 4.14 | 0.32 | 0.05 | 0.964 | I 98% |
| 89 | 4.60 to 4.64 | 0.34 | 0.01 | 0.956 | I 95% |
| 90 | 4.61 to 4.64 | 0.36 | 0.01 | 0.956 | I 94% |
| 91 | 4.64 to 4.66 | 0.36 | 0.02 | 0.955 | I 98% |
| 92 | 4.65 to 4.67 | 0.39 | 0.03 | 0.955 | I 97% |
| 93 | 5.19 to 5.23 | 0.38 | 0.03 | 0.944 | In 50% |
| 94 | 5.25 to 5.30 | 0.33 | 0.05 | 0.943 | In 52% |
| 95 | 5.32 to 5.43 | 0.29 | 0.03 | 0.941 | In 54% |
| 96 | 5.32 to 5.45 | 0.24 | 0.04 | 0.940 | In 54% |
| 97 | 5.36 to 5.47 | 0.27 | 0.04 | 0.940 | In 54% |
| 98 | 5.45 to 5.52 | 0.29 | 0.02 | 0.938 | In 55% |
| 99 | 5.48 to 5.61 | 0.28 | 0.02 | 0.937 | In 56% |
| 100 | 5.54 to 5.66 | 0.27 | 0.01 | 0.936 | In 56% |
| 101 | 5.75 to 5.84 | 0.26 | 0.13 | 0.931 | In 59% |
| 102 | 5.80 to 5.89 | 0.33 | 0.09 | 0.930 | In 59% |
| 103 | 5.89 to 5.93 | 0.38 | 0.02 | 0.929 | In 60% |
| 104 | 5.89 to 6.01 | 0.30 | 0.10 | 0.928 | In 60% |
| 105 | 6.11 to 6.13 | 0.29 | 0.02 | 0.924 | Au 51% |
| 106 | 6.12 to 6.14 | 0.29 | 0.01 | 0.924 | Au 51% |
| 107 | 6.13 to 6.15 | 0.30 | 0.01 | 0.923 | Au 51% |
| 108 | 6.14 to 6.17 | 0.29 | 0.01 | 0.923 | Au 51% |
| 109 | 7.01 to 7.30 | 0.72 | 0.01 | 0.898 | Li 86% |
| 110 | 7.29 to 7.62 | 0.66 | 0.03 | 0.889 | Li 94% |
| 111 | 7.63 to 7.89 | 0.94 | 0.02 | 0.881 | Li 88% |
| 112 | 8.26 to 8.39 | 1.04 | 0.12 | 0.865 | Li 95% |
| 113 | 8.31 to 8.49 | 1.12 | 0.06 | 0.862 | Li 95% |
| 114 | 8.48 to 8.56 | 1.07 | 0.11 | 0.859 | Li 96% |
| 115 | 8.58 to 8.78 | 1.10 | 0.03 | 0.855 | Li 96% |
| 116 | 9.04 to 9.16 | 1.11 | 0.02 | 0.840 | Li 96% |
| 117 | 9.19 to 9.43 | 0.90 | 0.12 | 0.835 | Li 95% |
| 118 | 9.22 to 9.48 | 0.89 | 0.13 | 0.833 | Li 97% |
| 119 | 9.46 to 9.64 | 1.27 | 0.19 | 0.826 | Li 96% |
| 120 | 9.62 to 9.72 | 1.39 | 0.05 | 0.823 | Li 96% |

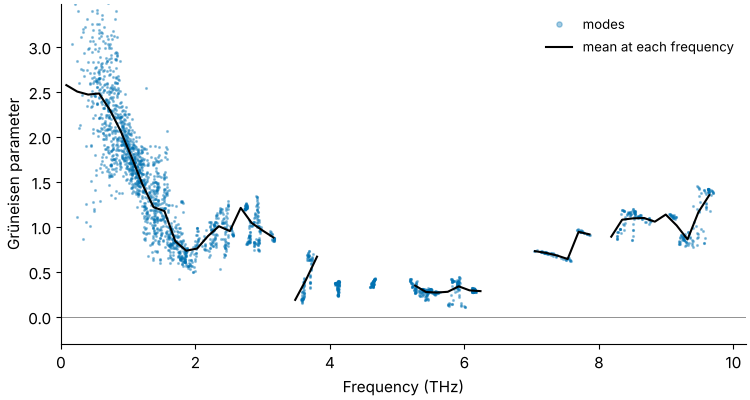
The volume Grüneisen parameters of 2,500 modes of S79 picked at random from the mesh, of which 7 lie outside the plot. A positive one softens as the crystal swells. Modes with a negative one hold 0.0% of the heat capacity at 300 K.

#### Expansion to first order

Warming at a fixed cell builds up a thermal pressure, positive in compression, whose slope with temperature is Σ c·γᵢ/V over the modes, where c is a mode's heat capacity. Letting the cell yield turns that into α = S·Σ c·γ/V. At 300 K, Cv = 2.9074 k per atom and V = 36.286 Å³ per atom, so Cv/V = 1.1062 MPa/K.

| Direction | γ, weighted by heat capacity | Thermal pressure's slope (MPa/K) | α (10⁻⁶/K) |
| --- | --- | --- | --- |
| xx | 1.196 | 1.323 | 23.94 |
| yy | 1.300 | 1.438 | 57.38 |
| zz | 1.102 | 1.219 | 30.78 |
| yz | −0.171 | −0.189 | −29.34 |
| xz | −0.023 | −0.025 | −3.09 |
| xy | 0.022 | 0.024 | 2.23 |

The first three add up to a volume coefficient of 112.1×10⁻⁶/K, and the shears are engineering strains. The tensor's principal values are 23.1, 25.1, 64.0×10⁻⁶/K. Zero-point motion alone swells the static cell by 0.57% in volume. The heat capacity at constant pressure adds T·V·α·C·α, which is 0.1241 k per atom at 300 K.

| T (K) | γ = αBV/Cv | α along a (10⁻⁶/K) | along b | along c | α volume | Volume over the static one (%) | Cp (J/(K mol of atoms)) |
| --- | --- | --- | --- | --- | --- | --- | --- |
| 30 | 1.663 | 14.48 | 34.41 | 19.88 | 71.20 | 0.686 | 11.131 |
| 40 | 1.560 | 17.47 | 38.84 | 21.91 | 80.80 | 0.762 | 13.487 |
| 50 | 1.484 | 19.10 | 41.71 | 23.38 | 86.95 | 0.846 | 15.284 |
| 75 | 1.361 | 21.03 | 45.75 | 26.09 | 95.99 | 1.076 | 18.456 |
| 100 | 1.297 | 21.98 | 47.81 | 28.15 | 101.23 | 1.323 | 20.500 |
| 125 | 1.261 | 22.58 | 48.99 | 29.71 | 104.64 | 1.581 | 21.865 |
| 150 | 1.240 | 23.00 | 49.73 | 30.85 | 106.95 | 1.845 | 22.809 |
| 200 | 1.218 | 23.50 | 50.55 | 32.29 | 109.73 | 2.388 | 23.997 |
| 250 | 1.207 | 23.78 | 50.97 | 33.10 | 111.23 | 2.941 | 24.712 |
| 300 | 1.201 | 23.94 | 51.21 | 33.59 | 112.11 | 3.499 | 25.206 |
| 350 | 1.197 | 24.05 | 51.36 | 33.90 | 112.66 | 4.061 | 25.583 |
| 400 | 1.195 | 24.12 | 51.45 | 34.11 | 113.04 | 4.625 | 25.894 |
| 450 | 1.193 | 24.17 | 51.52 | 34.25 | 113.30 | 5.191 | 26.166 |

Under 30 K the mesh is too coarse for the few modes that count. By 500 K the strain from warming has passed 1.7% in the mean or 3% in one direction, and a theory of first order gives no value.

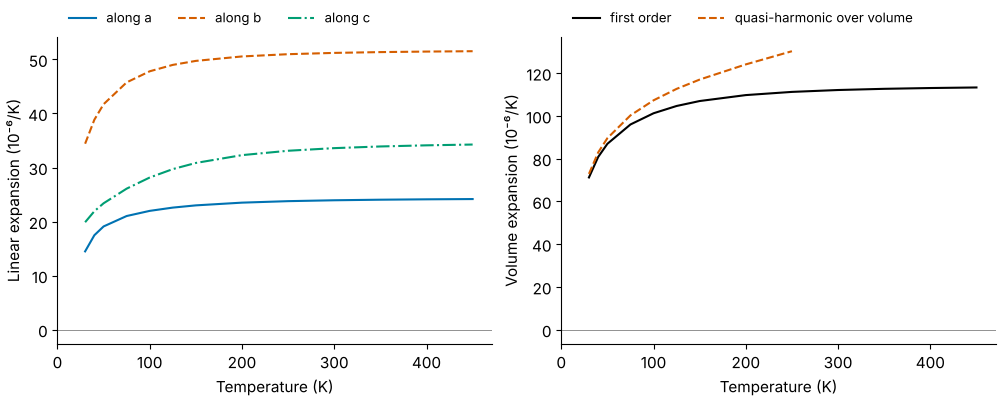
The coefficients of thermal expansion of S79, along the conventional cell's axes to first order (left) and of its volume (right). The first-order curves end before the strain from warming passes 1.7% in the mean or 3% in one direction. The quasi-harmonic curve ends where its least free energy leaves the volumes in the fit, or at 1,000 K.

#### The quasi-harmonic approximation over volume

At each of these volumes the cell's shape and the atoms were relaxed in the static potential, and the phonons were calculated again. Energies are in meV per atom, the static one being measured from the static minimum.

| Change (%) | Volume (Å³/atom) | Static energy | Static pressure (GPa) | Lowest mode (THz) | Mean (THz) | Phonons' free energy at 0 K | 300 K | 600 K | 900 K | In the fit |
| --- | --- | --- | --- | --- | --- | --- | --- | --- | --- | --- |
| −3.5 | 35.016 | 1.83 | 0.486 | 0.07 | 3.092 | 19.18 | −79.39 | −268.26 | −497.26 | yes |
| −2.0 | 35.561 | 0.57 | 0.260 | 0.06 | 3.050 | 18.92 | −80.82 | −271.06 | −501.45 | yes |
| −1.0 | 35.923 | 0.14 | 0.124 | 0.06 | 3.023 | 18.75 | −81.77 | −272.92 | −504.24 | yes |
| 0.0 | 36.286 | 0.00 | 0.000 | 0.06 | 2.998 | 18.60 | −82.69 | −274.75 | −506.96 | yes |
| 1.0 | 36.649 | 0.13 | −0.113 | 0.05 | 2.974 | 18.45 | −83.62 | −276.58 | −509.70 | yes |
| 2.0 | 37.012 | 0.51 | −0.216 | 0.05 | 2.950 | 18.30 | −84.52 | −278.34 | −512.32 | yes |
| 3.5 | 37.556 | 1.48 | −0.352 | 0.04 | 2.918 | 18.10 | −85.85 | −280.95 | −516.22 | yes |
| 5.0 | 38.101 | 2.88 | −0.468 | 0.01i | 2.887 | 17.91 | −87.18 | −283.57 | −520.15 | no |
| 7.0 | 38.826 | 5.29 | −0.593 | 0.04i | 2.852 | 17.69 | −88.91 | −286.98 | −525.24 | no |
| 9.5 | 39.734 | 8.99 | −0.704 | 0.06i | 2.815 | 17.46 | −90.66 | −290.27 | −530.00 | no |

Modes that are imaginary or under 0.1 THz are left out of the sums, and take their entropy with them. So the fit uses the longest run of volumes round the static one in which a real lowest mode keeps a third of its frequency, the share that is left out changes by under 0.05%, the cell relaxed, and the results lie on smooth curves.

The static energy is fitted by a third-order Birch–Murnaghan curve, which gives the calculated pressures within 0.01 GPa, and the phonons' free energy by a parabola, which misses it at 300 K by at most 0.009 meV per atom. Their sum F is least at the equilibrium volume. There B = V·∂²F/∂V², α = (∂s/∂V)/B with s the entropy, and Cp = Cv + T·V·B·α².

| T (K) | Volume (Å³/atom) | B (GPa) | α volume (10⁻⁶/K) | The same to first order | Cp (J/(K mol of atoms)) |
| --- | --- | --- | --- | --- | --- |
| 0 | 36.4953 | 11.6 | 0.0 | 0.0 | 0.000 |
| 50 | 36.5969 | 11.3 | 89.6 | 86.9 | 15.332 |
| 75 | 36.6845 | 11.1 | 100.2 | 96.0 | 18.503 |
| 100 | 36.7797 | 10.9 | 107.3 | 101.2 | 20.549 |
| 125 | 36.8813 | 10.6 | 112.6 | 104.6 | 21.918 |
| 150 | 36.9874 | 10.4 | 117.0 | 107.0 | 22.867 |
| 200 | 37.2109 | 10.0 | 124.1 | 109.7 | 24.071 |
| 250 | 37.4484 | 9.5 | 130.3 | 111.2 | 24.815 |

By 300 K the least free energy has left the volumes in the fit, and no value is given.

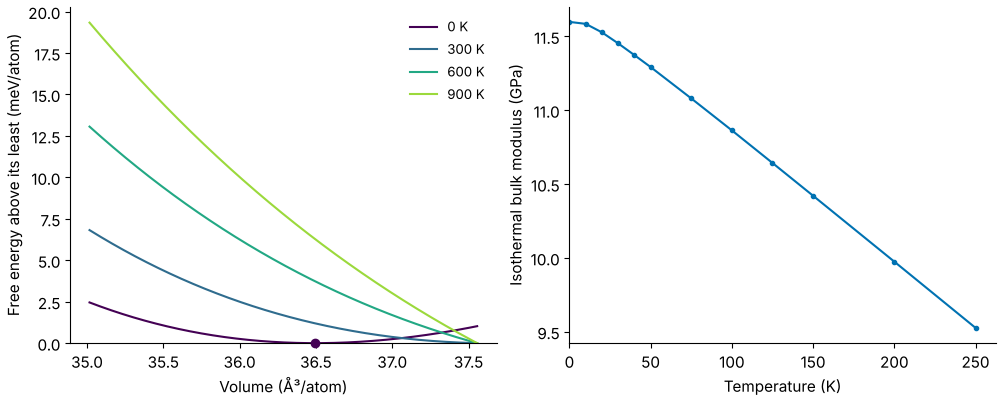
The fitted quasi-harmonic free energy of S79 against volume, each curve measured from its own lowest value, with a dot on each minimum that lies inside the range (left). The bulk modulus is the curvature at the minimum (right).

#### Error bars

The first-order calculation was repeated with a supercell of 200 atoms, a mesh of 10×8×2 and strains of ±1.0%. Its lowest mode is 0.03i THz. At 300 K the two runs give the following.

| Run | α along a (10⁻⁶/K) | along b | along c | α volume | γ = αBV/Cv | Static B (GPa) | Cp (J/(K mol of atoms)) | Entropy (J/(K mol of atoms)) |
| --- | --- | --- | --- | --- | --- | --- | --- | --- |
| Main | 23.94 | 51.21 | 33.59 | 112.11 | 1.20 | 11.85 | 25.21 | 52.33 |
| Repeated | 15.81 | 56.98 | 35.78 | 113.89 | 1.22 | 11.87 | 25.24 | 52.33 |

The route over volume ends at 250 K, so the two theories' difference there is carried to 300 K in proportion to the temperature.

| Value | Source | Arithmetic | Change |
| --- | --- | --- | --- |
| Volume expansion, first order (10⁻⁶/K) | supercell, mesh and strain | 113.89 − 112.11 | 1.78 |
| Volume expansion, first order (10⁻⁶/K) | the two theories | (130.26 − 111.23) × 300/250 | 22.84 |
| Grüneisen parameter, αBV/Cv | supercell, mesh and strain | 1.22 − 1.20 | 0.02 |
| Grüneisen parameter, αBV/Cv | the two theories | 22.84 × 0.0107, which is BV/Cv in 10⁶ K | 0.24 |
| Cp (J/(K mol of atoms)) | supercell, mesh and strain | 25.24 − 25.21 | 0.03 |
| Cp (J/(K mol of atoms)) | the expansion's bar | 2 × 22.91/112.11 × 1.03, which is Cp − Cv | 0.42 |
| Vibrational entropy (J/(K mol of atoms)) | supercell, mesh and strain | 52.33 − 52.33 | 0.00 |
| Static bulk modulus (GPa) | supercell, mesh and strain | 11.87 − 11.85 | 0.02 |

A value's bar is the root of the sum of the squares of its changes, and at least one in the last place that is printed.

### The polymorph's values

| At 300 K | Value | Error bar | The bar covers |
| --- | --- | --- | --- |
| Volume expansion, first order (10⁻⁶/K) | 112.1 | ±22.9 | supercell, mesh and strain; the two theories |
| Grüneisen parameter, αBV/Cv | 1.20 | ±0.24 | supercell, mesh and strain; the two theories |
| Cp (J/(K mol of atoms)) | 25.21 | ±0.42 | supercell, mesh and strain; the expansion's bar |
| Vibrational entropy (J/(K mol of atoms)) | 52.33 | ±0.01 | supercell, mesh and strain |
| Static bulk modulus (GPa) | 11.9 | ±0.1 | supercell, mesh and strain |
| Cp (J/(g K)) | 0.212 | ±0.004 | supercell, mesh and strain; the expansion's bar |
| Debye temperature of the hot limit, from the mean square frequency (K) | 242 | not calculated | nothing |

The linear expansion of S79 at 300 K, to first order and in 10⁻⁶/K, is:

| Run | Along a | Along b | Along c | Least principal value | Middle | Greatest |
| --- | --- | --- | --- | --- | --- | --- |
| Main | 23.9 | 51.2 | 33.6 | 23.1 | 25.1 | 64.0 |
| Repeated with other settings | 15.8 | 57.0 | 35.8 | 15.8 | 27.6 | 70.5 |

As a test, six supercells were drawn from the harmonic phonons' own distribution of displacements, with zero-point motion. This is the rms force that the harmonic constants miss in them, as a share of the whole, at the first of 100, 300 and 600 K where it passes 40%. A large share need not shift an element's mean frequency much.

| T (K) | All atoms of S79 | Li | Ag | In | I | Au |
| --- | --- | --- | --- | --- | --- | --- |
| 300 | 46% | 41% | 72% | 27% | 35% | 60% |

No bar covers anharmonicity beyond the quasi-harmonic level or the functional's error. In S79 46% of the rms force at 300 K isn't harmonic, so its values at that temperature and above are rough. No separate long-range electric term is added to the phonons, so the splitting of longitudinal from transverse optical modes is missing at Γ and rough near it. Values above room temperature assume that the phase survives.

## Thermal conductivity of the lattice of polymorph S79

The phonons here are calculated in the learned interatomic potential that was used for the structure search.

Phonons carry heat in two ways. Each mode travels as a particle until it is scattered, which gives κ = Σ c·v·v·τ/V from its heat capacity c, group velocity v and lifetime τ. Where branches lie closer together than their widths, heat also passes between them like a wave. That second part, the coherence, comes from the terms of the Green–Kubo formula that join two different branches at one wave vector, each weighted by a Lorentzian of their difference in frequency with the sum of their widths. It is negligible in simple crystals, but its share grows with temperature, and it can dominate in large or soft cells. Both need the modes' widths, and so the cubic part of the energy.

### Polymorph S79

The structure (40 atoms in the primitive cell) is at rest in the potential, and its harmonic constants come from a supercell of 320 atoms.

#### How anharmonic it is

Six supercells were drawn at each temperature from the harmonic phonons' own distribution of displacements, with zero-point motion and without modes under 0.3 THz. The measure is the rms of the force that the harmonic constants miss, over the rms of the whole force. Perturbation theory is taken here to be rough where that passes 0.4.

| T (K) | All atoms | Li | Ag | In | I | Au |
| --- | --- | --- | --- | --- | --- | --- |
| 100 | 0.234 | 0.305 | 0.366 | 0.175 | 0.223 | 0.244 |
| 300 | 0.455 | 0.410 | 0.717 | 0.272 | 0.345 | 0.603 |
| 600 | 0.761 | 0.530 | 0.946 | 0.411 | 0.493 | 0.793 |

#### Third-order force constants

Each atom of the primitive cell was moved by ±0.03 Å along each axis, together with each atom within 7.04 Å of it, in a supercell of 240 atoms. That took 55,512 supercells. From the force F on a third atom, Φ = −[F(+,+) − F(+,−) − F(−,+) + F(−,−)]/(4h²), where h is the step. The constants were kept for the 29,706 ordered sets of three atoms, the first in the primitive cell, that all lie within that range of one another. They should not depend on the order of the three, and averaging over the orders changed them by 0.55%. They should also sum to zero over any one atom, since moving the whole crystal costs nothing. The cut-off breaks that rule slightly, and restoring it changed them by 0.44%.

#### Widths

A mode decays into two others, or merges with one, at a rate given by the golden rule, and its width is that rate over 2π. The sum runs over a mesh of 160 wave vectors, of which 84 are distinct, with tetrahedra for the conservation of energy. Natural isotopes add a width that doesn't depend on temperature. Widths here are full widths in THz, and a lifetime is τ = 1/(2π × width). These are the optical modes at Γ. The rule fails for a mode that is wider than its frequency, and overstates the isotopes' width in a flat branch. No separate long-range electric term is added to the phonons, so the splitting of longitudinal from transverse optical modes is missing at Γ and rough near it.

| Mode | THz | Width at 100 K | 300 K | 600 K | From isotopes | Lifetime at 300 K (ps) |
| --- | --- | --- | --- | --- | --- | --- |
| 4 | 0.25 | 0.0027 | 0.0084 | 0.0168 | 0.0000 | 18.9 |
| 5 | 0.30 | 0.0046 | 0.0140 | 0.0282 | 0.0000 | 11.3 |
| 6 | 0.30 | 0.0074 | 0.0226 | 0.0454 | 0.0000 | 7.03 |
| 7 | 0.35 | 0.0083 | 0.0254 | 0.0508 | 0.0000 | 6.28 |
| 8 | 0.48 | 0.0052 | 0.0160 | 0.0321 | 0.0000 | 9.94 |
| 9 | 0.51 | 0.0094 | 0.0288 | 0.0577 | 0.0000 | 5.53 |
| 10 | 0.52 | 0.0104 | 0.0317 | 0.0635 | 0.0000 | 5.02 |
| 11 | 0.54 | 0.0151 | 0.0466 | 0.0934 | 0.0000 | 3.42 |
| 12 | 0.62 | 0.0197 | 0.0603 | 0.1209 | 0.0000 | 2.64 |
| 13 | 0.63 | 0.0169 | 0.0519 | 0.1040 | 0.0000 | 3.07 |
| 14 | 0.69 | 0.0314 | 0.0964 | 0.1932 | 0.0000 | 1.65 |
| 15 | 0.73 | 0.0138 | 0.0425 | 0.0853 | 0.0000 | 3.74 |
| 16 | 0.81 | 0.0264 | 0.0813 | 0.1630 | 0.0000 | 1.96 |
| 17 | 0.84 | 0.0189 | 0.0580 | 0.1164 | 0.0000 | 2.74 |
| 18 | 0.84 | 0.0415 | 0.1276 | 0.2558 | 0.0000 | 1.25 |
| 19 | 0.85 | 0.0459 | 0.1404 | 0.2813 | 0.0000 | 1.13 |
| 20 | 0.90 | 0.0128 | 0.0396 | 0.0795 | 0.0000 | 4.02 |
| 21 | 0.91 | 0.0199 | 0.0615 | 0.1235 | 0.0000 | 2.59 |
| 22 | 0.92 | 0.0201 | 0.0625 | 0.1254 | 0.0000 | 2.55 |
| 23 | 0.97 | 0.0210 | 0.0651 | 0.1307 | 0.0000 | 2.44 |
| 24 | 0.98 | 0.0261 | 0.0817 | 0.1642 | 0.0000 | 1.95 |
| 25 | 1.03 | 0.0346 | 0.1076 | 0.2164 | 0.0000 | 1.48 |
| 26 | 1.03 | 0.0326 | 0.1010 | 0.2028 | 0.0000 | 1.57 |
| 27 | 1.06 | 0.0223 | 0.0686 | 0.1378 | 0.0000 | 2.32 |
| 28 | 1.08 | 0.0223 | 0.0695 | 0.1395 | 0.0000 | 2.29 |
| 29 | 1.10 | 0.0174 | 0.0534 | 0.1070 | 0.0000 | 2.98 |
| 30 | 1.13 | 0.0348 | 0.1081 | 0.2170 | 0.0000 | 1.47 |
| 31 | 1.14 | 0.0454 | 0.1395 | 0.2799 | 0.0000 | 1.14 |
| 32 | 1.14 | 0.0390 | 0.1197 | 0.2400 | 0.0000 | 1.33 |
| 33 | 1.21 | 0.0196 | 0.0602 | 0.1207 | 0.0000 | 2.64 |
| 34 | 1.22 | 0.0374 | 0.1151 | 0.2307 | 0.0000 | 1.38 |
| 35 | 1.24 | 0.0475 | 0.1456 | 0.2919 | 0.0001 | 1.09 |
| 36 | 1.25 | 0.0437 | 0.1334 | 0.2672 | 0.0000 | 1.19 |
| 37 | 1.27 | 0.0319 | 0.0971 | 0.1945 | 0.0000 | 1.64 |
| 38 | 1.31 | 0.0220 | 0.0681 | 0.1369 | 0.0000 | 2.34 |
| 39 | 1.32 | 0.0414 | 0.1269 | 0.2544 | 0.0000 | 1.25 |
| 40 | 1.34 | 0.0447 | 0.1391 | 0.2791 | 0.0000 | 1.14 |
| 41 | 1.39 | 0.0418 | 0.1263 | 0.2528 | 0.0000 | 1.26 |
| 42 | 1.40 | 0.0375 | 0.1140 | 0.2284 | 0.0000 | 1.40 |
| 43 | 1.40 | 0.0717 | 0.2165 | 0.4333 | 0.0000 | 0.735 |
| 44 | 1.43 | 0.0513 | 0.1550 | 0.3104 | 0.0000 | 1.03 |
| 45 | 1.45 | 0.0337 | 0.1029 | 0.2062 | 0.0000 | 1.55 |
| 46 | 1.49 | 0.0360 | 0.1114 | 0.2238 | 0.0000 | 1.43 |
| 47 | 1.51 | 0.0348 | 0.1049 | 0.2101 | 0.0000 | 1.52 |
| 48 | 1.52 | 0.0323 | 0.0978 | 0.1958 | 0.0000 | 1.63 |
| 49 | 1.55 | 0.0327 | 0.0985 | 0.1971 | 0.0000 | 1.62 |
| 50 | 1.57 | 0.0902 | 0.2704 | 0.5408 | 0.0000 | 0.589 |
| 51 | 1.59 | 0.0432 | 0.1319 | 0.2646 | 0.0000 | 1.21 |
| 52 | 1.60 | 0.0437 | 0.1311 | 0.2621 | 0.0000 | 1.21 |
| 53 | 1.62 | 0.1035 | 0.3111 | 0.6224 | 0.0000 | 0.512 |
| 54 | 1.63 | 0.0315 | 0.0962 | 0.1930 | 0.0000 | 1.65 |
| 55 | 1.64 | 0.0475 | 0.1432 | 0.2867 | 0.0000 | 1.11 |
| 56 | 1.65 | 0.0494 | 0.1488 | 0.2978 | 0.0000 | 1.07 |
| 57 | 1.70 | 0.0543 | 0.1651 | 0.3307 | 0.0000 | 0.964 |
| 58 | 1.73 | 0.0402 | 0.1225 | 0.2456 | 0.0000 | 1.30 |
| 59 | 1.75 | 0.0293 | 0.0891 | 0.1786 | 0.0000 | 1.79 |
| 60 | 1.77 | 0.0273 | 0.0826 | 0.1656 | 0.0000 | 1.93 |
| 61 | 1.79 | 0.0340 | 0.1033 | 0.2070 | 0.0000 | 1.54 |
| 62 | 1.83 | 0.0190 | 0.0577 | 0.1155 | 0.0000 | 2.76 |
| 63 | 1.89 | 0.0210 | 0.0634 | 0.1268 | 0.0000 | 2.51 |
| 64 | 1.99 | 0.0270 | 0.0844 | 0.1698 | 0.0000 | 1.89 |
| 65 | 2.19 | 0.0250 | 0.0755 | 0.1512 | 0.0000 | 2.11 |
| 66 | 2.27 | 0.0874 | 0.2630 | 0.5263 | 0.0002 | 0.605 |
| 67 | 2.27 | 0.0652 | 0.1962 | 0.3926 | 0.0001 | 0.811 |
| 68 | 2.34 | 0.2334 | 0.7038 | 1.4086 | 0.0002 | 0.226 |
| 69 | 2.37 | 0.0684 | 0.2106 | 0.4224 | 0.0000 | 0.756 |
| 70 | 2.41 | 0.0490 | 0.1504 | 0.3016 | 0.0000 | 1.06 |
| 71 | 2.45 | 0.0591 | 0.2234 | 0.4600 | 0.0002 | 0.712 |
| 72 | 2.53 | 0.1870 | 0.6213 | 1.2574 | 0.0032 | 0.255 |
| 73 | 2.74 | 0.0602 | 0.1850 | 0.3710 | 0.0014 | 0.854 |
| 74 | 2.75 | 0.0497 | 0.1514 | 0.3033 | 0.0031 | 1.03 |
| 75 | 2.77 | 0.0509 | 0.1497 | 0.2988 | 0.0000 | 1.06 |
| 76 | 2.81 | 0.1087 | 0.3291 | 0.6588 | 0.0024 | 0.480 |
| 77 | 2.87 | 0.1336 | 0.4024 | 0.8052 | 0.0001 | 0.395 |
| 78 | 2.89 | 0.0593 | 0.1752 | 0.3500 | 0.0028 | 0.894 |
| 79 | 2.92 | 0.0997 | 0.2983 | 0.5966 | 0.0003 | 0.533 |
| 80 | 3.11 | 0.1194 | 0.3586 | 0.7173 | 0.0007 | 0.443 |
| 81 | 3.58 | 0.1864 | 0.6407 | 1.3005 | 0.0091 | 0.245 |
| 82 | 3.59 | 0.1770 | 0.5694 | 1.1482 | 0.0072 | 0.276 |
| 83 | 3.71 | 0.1752 | 0.5083 | 1.0134 | 0.0028 | 0.311 |
| 84 | 3.76 | 0.1841 | 0.5328 | 1.0619 | 0.0000 | 0.299 |
| 85 | 4.08 | 0.0137 | 0.0412 | 0.0824 | 0.0000 | 3.86 |
| 86 | 4.11 | 0.0108 | 0.0332 | 0.0667 | 0.0000 | 4.79 |
| 87 | 4.11 | 0.0107 | 0.0330 | 0.0664 | 0.0000 | 4.82 |
| 88 | 4.12 | 0.0062 | 0.0199 | 0.0401 | 0.0000 | 7.99 |
| 89 | 4.64 | 0.0124 | 0.0359 | 0.0716 | 0.0000 | 4.43 |
| 90 | 4.64 | 0.0382 | 0.1078 | 0.2144 | 0.0001 | 1.48 |
| 91 | 4.66 | 0.0183 | 0.0525 | 0.1046 | 0.0000 | 3.03 |
| 92 | 4.67 | 0.0567 | 0.1593 | 0.3166 | 0.0000 | 0.999 |
| 93 | 5.19 | 0.0265 | 0.0948 | 0.1932 | 0.0113 | 1.50 |
| 94 | 5.25 | 0.0882 | 0.3420 | 0.7030 | 0.0000 | 0.465 |
| 95 | 5.31 | 0.0102 | 0.0316 | 0.0633 | 0.0000 | 5.04 |
| 96 | 5.32 | 0.0148 | 0.0481 | 0.0971 | 0.0000 | 3.31 |
| 97 | 5.37 | 0.0079 | 0.0246 | 0.0495 | 0.0013 | 6.13 |
| 98 | 5.49 | 0.0208 | 0.0577 | 0.1145 | 0.0010 | 2.71 |
| 99 | 5.61 | 0.0050 | 0.0141 | 0.0280 | 0.0002 | 11.2 |
| 100 | 5.65 | 0.0040 | 0.0115 | 0.0229 | 0.0005 | 13.3 |
| 101 | 5.80 | 0.0061 | 0.0176 | 0.0351 | 0.0013 | 8.44 |
| 102 | 5.87 | 0.0140 | 0.0395 | 0.0786 | 0.0008 | 3.94 |
| 103 | 5.93 | 0.0139 | 0.0394 | 0.0784 | 0.0016 | 3.88 |
| 104 | 6.02 | 0.0334 | 0.1030 | 0.2069 | 0.0000 | 1.55 |
| 105 | 6.12 | 0.1189 | 0.3134 | 0.6185 | 0.0002 | 0.507 |
| 106 | 6.13 | 0.0167 | 0.0445 | 0.0880 | 0.0000 | 3.57 |
| 107 | 6.13 | 0.1114 | 0.2985 | 0.5904 | 0.0002 | 0.533 |
| 108 | 6.14 | 0.0268 | 0.0720 | 0.1423 | 0.0001 | 2.21 |
| 109 | 7.01 | 0.1205 | 0.3537 | 0.7067 | 0.0010 | 0.449 |
| 110 | 7.28 | 0.1075 | 0.3644 | 0.7392 | 0.0258 | 0.408 |
| 111 | 7.63 | 0.1770 | 0.4962 | 0.9871 | 0.0000 | 0.321 |
| 112 | 8.27 | 0.1123 | 0.3346 | 0.6692 | 0.0877 | 0.377 |
| 113 | 8.33 | 0.0561 | 0.1855 | 0.3756 | 0.0966 | 0.564 |
| 114 | 8.50 | 0.1464 | 0.4177 | 0.8311 | the rule fails | none |
| 115 | 8.78 | 0.0766 | 0.2429 | 0.4893 | 0.2430 | 0.327 |
| 116 | 9.13 | 0.1545 | 0.4148 | 0.8190 | the rule fails | none |
| 117 | 9.41 | 0.0672 | 0.1724 | 0.3384 | 0.9820 | 0.138 |
| 118 | 9.47 | 0.1494 | 0.3929 | 0.7737 | 0.2175 | 0.261 |
| 119 | 9.60 | 0.2442 | 0.6652 | 1.3153 | 0.0587 | 0.220 |
| 120 | 9.65 | 0.2463 | 0.6572 | 1.2961 | the rule fails | none |

Over the whole mesh at 300 K, with the branches numbered by frequency and the means weighted by heat capacity:

| Branch | Mean THz | Heat capacity (kJ/(m³ K)) | Mean speed (km/s) | Mean width (THz) | Particle conductivity (mW/(m K)) |
| --- | --- | --- | --- | --- | --- |
| 1 | 0.37 | 9.3 | 0.531 | 0.0324 | 8.9 |
| 2 | 0.43 | 9.4 | 0.518 | 0.0418 | 7.4 |
| 3 | 0.47 | 9.4 | 0.474 | 0.0441 | 4.7 |
| 4 | 0.50 | 9.5 | 0.461 | 0.0507 | 4.4 |
| 5 | 0.54 | 9.5 | 0.422 | 0.0456 | 3.6 |
| 6 | 0.56 | 9.5 | 0.377 | 0.0477 | 2.6 |
| 7 | 0.59 | 9.5 | 0.345 | 0.0548 | 2.2 |
| 8 | 0.62 | 9.5 | 0.319 | 0.0537 | 1.9 |
| 9 | 0.65 | 9.5 | 0.302 | 0.0567 | 1.5 |
| 10 | 0.68 | 9.5 | 0.277 | 0.0605 | 1.3 |
| 11 | 0.70 | 9.5 | 0.251 | 0.0704 | 0.8 |
| 12 | 0.73 | 9.5 | 0.227 | 0.0683 | 0.7 |
| 13 | 0.75 | 9.5 | 0.221 | 0.0691 | 0.6 |
| 14 | 0.77 | 9.5 | 0.195 | 0.0758 | 0.4 |
| 15 | 0.79 | 9.5 | 0.169 | 0.0715 | 0.3 |
| 16 | 0.82 | 9.5 | 0.181 | 0.0671 | 0.3 |
| 17 | 0.84 | 9.5 | 0.160 | 0.0661 | 0.3 |
| 18 | 0.85 | 9.5 | 0.142 | 0.0686 | 0.2 |
| 19 | 0.87 | 9.5 | 0.144 | 0.0676 | 0.2 |
| 20 | 0.90 | 9.5 | 0.138 | 0.0649 | 0.2 |
| 21 | 0.91 | 9.5 | 0.151 | 0.0633 | 0.2 |
| 22 | 0.94 | 9.5 | 0.154 | 0.0640 | 0.2 |
| 23 | 0.95 | 9.5 | 0.127 | 0.0657 | 0.2 |
| 24 | 0.97 | 9.5 | 0.136 | 0.0633 | 0.2 |
| 25 | 0.99 | 9.5 | 0.140 | 0.0620 | 0.2 |
| 26 | 1.01 | 9.5 | 0.143 | 0.0635 | 0.2 |
| 27 | 1.03 | 9.5 | 0.137 | 0.0702 | 0.2 |
| 28 | 1.04 | 9.5 | 0.119 | 0.0676 | 0.1 |
| 29 | 1.06 | 9.5 | 0.120 | 0.0665 | 0.1 |
| 30 | 1.07 | 9.5 | 0.126 | 0.0701 | 0.1 |
| 31 | 1.09 | 9.5 | 0.141 | 0.0717 | 0.2 |
| 32 | 1.11 | 9.5 | 0.131 | 0.0698 | 0.2 |
| 33 | 1.13 | 9.5 | 0.143 | 0.0695 | 0.2 |
| 34 | 1.15 | 9.5 | 0.136 | 0.0670 | 0.2 |
| 35 | 1.16 | 9.5 | 0.112 | 0.0762 | 0.1 |
| 36 | 1.18 | 9.5 | 0.144 | 0.0744 | 0.2 |
| 37 | 1.21 | 9.5 | 0.149 | 0.0795 | 0.2 |
| 38 | 1.23 | 9.5 | 0.126 | 0.0838 | 0.1 |
| 39 | 1.26 | 9.5 | 0.143 | 0.0904 | 0.1 |
| 40 | 1.28 | 9.5 | 0.152 | 0.0956 | 0.2 |
| 41 | 1.32 | 9.5 | 0.167 | 0.1089 | 0.2 |
| 42 | 1.34 | 9.5 | 0.154 | 0.1070 | 0.2 |
| 43 | 1.36 | 9.5 | 0.158 | 0.1123 | 0.2 |
| 44 | 1.38 | 9.5 | 0.171 | 0.1565 | 0.1 |
| 45 | 1.40 | 9.5 | 0.174 | 0.1739 | 0.1 |
| 46 | 1.42 | 9.5 | 0.166 | 0.1602 | 0.1 |
| 47 | 1.44 | 9.5 | 0.176 | 0.1464 | 0.2 |
| 48 | 1.46 | 9.5 | 0.184 | 0.1285 | 0.2 |
| 49 | 1.48 | 9.5 | 0.185 | 0.1459 | 0.2 |
| 50 | 1.51 | 9.5 | 0.191 | 0.1897 | 0.2 |
| 51 | 1.54 | 9.5 | 0.160 | 0.2238 | 0.1 |
| 52 | 1.57 | 9.5 | 0.122 | 0.2945 | 0.1 |
| 53 | 1.61 | 9.5 | 0.110 | 0.1524 | 0.1 |
| 54 | 1.63 | 9.5 | 0.099 | 0.1457 | 0.1 |
| 55 | 1.67 | 9.5 | 0.101 | 0.1312 | 0.1 |
| 56 | 1.70 | 9.5 | 0.101 | 0.1035 | 0.1 |
| 57 | 1.73 | 9.5 | 0.109 | 0.1082 | 0.1 |
| 58 | 1.76 | 9.4 | 0.086 | 0.0900 | 0.1 |
| 59 | 1.79 | 9.4 | 0.087 | 0.0969 | 0.1 |
| 60 | 1.81 | 9.4 | 0.128 | 0.0927 | 0.1 |
| 61 | 1.83 | 9.4 | 0.131 | 0.0977 | 0.1 |
| 62 | 1.92 | 9.4 | 0.173 | 0.0638 | 0.3 |
| 63 | 1.95 | 9.4 | 0.156 | 0.0719 | 0.2 |
| 64 | 2.02 | 9.4 | 0.065 | 0.1078 | 0.0 |
| 65 | 2.17 | 9.4 | 0.211 | 0.3398 | 0.1 |
| 66 | 2.24 | 9.4 | 0.119 | 0.2154 | 0.0 |
| 67 | 2.26 | 9.4 | 0.073 | 0.1855 | 0.0 |
| 68 | 2.30 | 9.4 | 0.091 | 0.3436 | 0.0 |
| 69 | 2.41 | 9.4 | 0.102 | 0.2056 | 0.0 |
| 70 | 2.44 | 9.4 | 0.063 | 0.2410 | 0.0 |
| 71 | 2.46 | 9.4 | 0.071 | 0.3796 | 0.0 |
| 72 | 2.54 | 9.4 | 0.046 | 0.6817 | 0.0 |
| 73 | 2.74 | 9.4 | 0.035 | 0.2142 | 0.0 |
| 74 | 2.76 | 9.4 | 0.041 | 0.2206 | 0.0 |
| 75 | 2.79 | 9.4 | 0.078 | 0.2605 | 0.0 |
| 76 | 2.84 | 9.4 | 0.104 | 0.1713 | 0.0 |
| 77 | 2.91 | 9.3 | 0.073 | 0.2529 | 0.0 |
| 78 | 2.92 | 9.3 | 0.065 | 0.3041 | 0.0 |
| 79 | 2.94 | 9.3 | 0.072 | 0.3233 | 0.0 |
| 80 | 3.15 | 9.3 | 0.067 | 0.3321 | 0.0 |
| 81 | 3.59 | 9.3 | 0.062 | 0.5895 | 0.0 |
| 82 | 3.60 | 9.3 | 0.042 | 0.4371 | 0.0 |
| 83 | 3.68 | 9.2 | 0.054 | 0.4919 | 0.0 |
| 84 | 3.72 | 9.2 | 0.052 | 0.5863 | 0.0 |
| 85 | 4.09 | 9.2 | 0.024 | 0.0385 | 0.0 |
| 86 | 4.11 | 9.2 | 0.036 | 0.0343 | 0.0 |
| 87 | 4.12 | 9.2 | 0.036 | 0.0461 | 0.0 |
| 88 | 4.13 | 9.2 | 0.025 | 0.0443 | 0.0 |
| 89 | 4.62 | 9.1 | 0.052 | 0.0536 | 0.0 |
| 90 | 4.63 | 9.1 | 0.035 | 0.1483 | 0.0 |
| 91 | 4.65 | 9.1 | 0.025 | 0.0657 | 0.0 |
| 92 | 4.65 | 9.1 | 0.029 | 0.1111 | 0.0 |
| 93 | 5.21 | 9.0 | 0.055 | 0.1206 | 0.0 |
| 94 | 5.28 | 9.0 | 0.046 | 0.5383 | 0.0 |
| 95 | 5.37 | 8.9 | 0.133 | 0.0311 | 0.4 |
| 96 | 5.40 | 8.9 | 0.141 | 0.0441 | 0.3 |
| 97 | 5.42 | 8.9 | 0.129 | 0.0299 | 0.5 |
| 98 | 5.48 | 8.9 | 0.093 | 0.0407 | 0.1 |
| 99 | 5.53 | 8.9 | 0.142 | 0.0353 | 0.5 |
| 100 | 5.58 | 8.9 | 0.139 | 0.0201 | 0.9 |
| 101 | 5.80 | 8.9 | 0.138 | 0.0409 | 0.3 |
| 102 | 5.85 | 8.8 | 0.124 | 0.0384 | 0.2 |
| 103 | 5.90 | 8.8 | 0.055 | 0.0473 | 0.1 |
| 104 | 5.92 | 8.8 | 0.112 | 0.0552 | 0.2 |
| 105 | 6.12 | 8.8 | 0.026 | 0.1757 | 0.0 |
| 106 | 6.13 | 8.8 | 0.021 | 0.2378 | 0.0 |
| 107 | 6.14 | 8.8 | 0.034 | 0.6544 | 0.0 |
| 108 | 6.16 | 8.8 | 0.042 | 0.0833 | 0.0 |
| 109 | 7.16 | 8.5 | 0.302 | 0.6044 | 0.1 |
| 110 | 7.45 | 8.5 | 0.359 | 0.7147 | 0.1 |
| 111 | 7.75 | 8.4 | 0.274 | 2.1351 | 0.0 |
| 112 | 8.31 | 8.2 | 0.157 | 1.4280 | 0.0 |
| 113 | 8.40 | 8.2 | 0.246 | 0.9654 | 0.0 |
| 114 | 8.51 | 8.2 | 0.135 | the rule fails | 0.0 |
| 115 | 8.65 | 8.1 | 0.257 | 1.1104 | 0.1 |
| 116 | 9.11 | 8.0 | 0.136 | the rule fails | 0.0 |
| 117 | 9.28 | 7.9 | 0.267 | 1.2082 | 0.0 |
| 118 | 9.34 | 7.9 | 0.311 | 0.9427 | 0.1 |
| 119 | 9.56 | 7.9 | 0.239 | 1.0292 | 0.0 |
| 120 | 9.65 | 7.8 | 0.115 | the rule fails | 0.0 |

The heat capacity comes to 1.11 MJ/(m³ K), and the last column to 0.0538 W/(m K). The mean mode moves at 0.15 km/s and has a width of 0.25 THz, against a mean spacing between branches of 9.72/120 = 0.081 THz. Weighted by the particle conductivity, the median speed is 0.64 km/s, the median lifetime 4.5 ps and the median mean free path 2.8 nm.

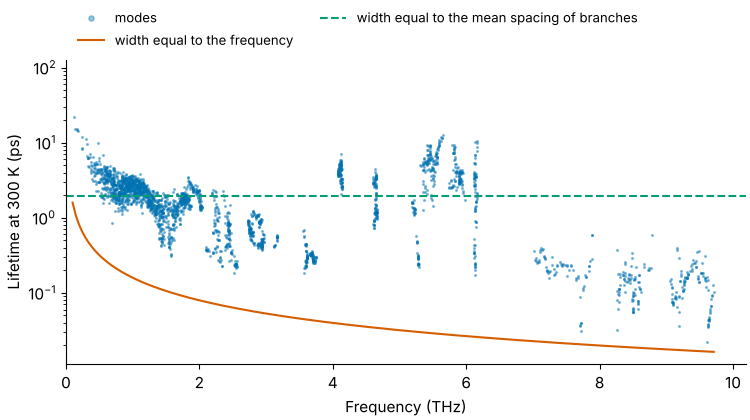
The lifetimes at 300 K of 2,500 modes of S79, picked at random from the mesh's distinct wave vectors. Modes below the dashed line overlap their neighbours, as do some above it where branches crowd. Below the solid line a mode would hardly oscillate, and none of those drawn lies there. The short lifetimes in flat branches from 8.5 THz up are probably artefacts of the rule for isotopes, which fails there.

#### The conductivity

Conductivities are in W/(m K). x, y and z are the Cartesian axes in which the conventional cell's unit vectors are a = (1.000, 0.000, 0.000), b = (−0.400, 0.916, 0.000), c = (−0.001, −0.089, 0.996).

| T (K) | xx | yy | zz | yz | xz | xy | Mean as particles | Mean between branches | Mean in total | Width ÷ frequency, capped at 100%, mean by heat capacity |
| --- | --- | --- | --- | --- | --- | --- | --- | --- | --- | --- |
| 50 | 0.488 | 0.446 | 0.181 | 0.018 | −0.003 | −0.011 | 0.316 | 0.055 | 0.372 | 1.3% |
| 100 | 0.315 | 0.255 | 0.149 | 0.004 | −0.002 | −0.006 | 0.158 | 0.082 | 0.240 | 2.5% |
| 150 | 0.259 | 0.199 | 0.144 | 0.001 | −0.002 | −0.004 | 0.106 | 0.094 | 0.201 | 3.7% |
| 200 | 0.230 | 0.173 | 0.143 | −0.001 | −0.002 | −0.003 | 0.080 | 0.102 | 0.182 | 4.9% |
| 300 | 0.201 | 0.148 | 0.144 | −0.001 | −0.002 | −0.002 | 0.054 | 0.111 | 0.164 | 7.3% |
| 400 | 0.187 | 0.138 | 0.145 | 0.000 | −0.002 | −0.002 | 0.041 | 0.116 | 0.157 | 9.8% |
| 500 | 0.179 | 0.133 | 0.146 | 0.001 | −0.002 | −0.002 | 0.032 | 0.120 | 0.153 | 12.2% |
| 600 | 0.174 | 0.131 | 0.147 | 0.002 | −0.001 | −0.002 | 0.027 | 0.123 | 0.151 | 14.6% |
| 750 | 0.169 | 0.131 | 0.148 | 0.004 | −0.001 | −0.001 | 0.022 | 0.127 | 0.149 | 18.2% |
| 900 | 0.166 | 0.132 | 0.149 | 0.006 | −0.001 | −0.001 | 0.018 | 0.131 | 0.149 | 21.7% |

At 300 K the principal values are 0.143, 0.148 and 0.201, and the terms between branches give 67% of the mean. From 300 to 600 K the mean goes as T to the power −0.13, where particles with a classical heat capacity would give −1. The value at 50 K hangs on few modes, and is the least sure.

With the heat capacity C, the mean conductivity gives the diffusivity κ/C, which sets how fast a change of temperature spreads, and the effusivity √(κC), which sets how much heat a surface takes up.

| T (K) | κ (W/(m K)) | C (MJ/(m³ K)) | Diffusivity (mm²/s) | Effusivity (W √s/(m² K)) |
| --- | --- | --- | --- | --- |
| 100 | 0.240 | 0.925 | 0.259 | 470 |
| 300 | 0.164 | 1.11 | 0.149 | 430 |
| 600 | 0.151 | 1.13 | 0.133 | 410 |

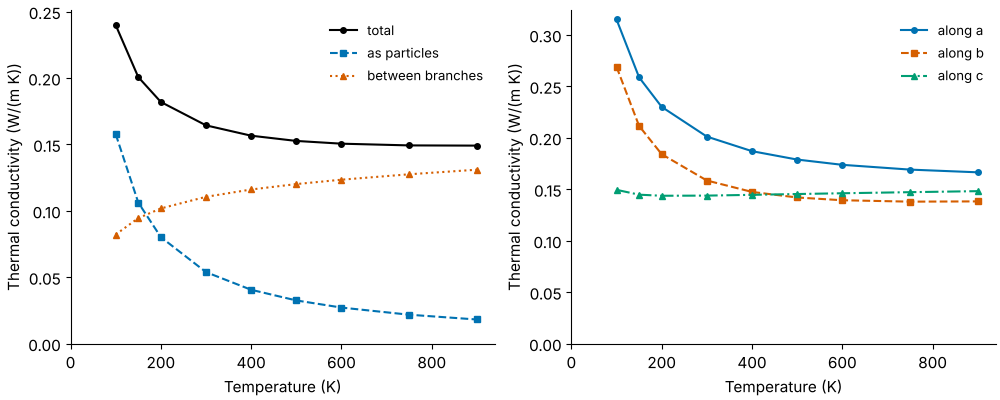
The lattice's thermal conductivity of S79, from the first run (on a mesh, with Lorentzian lines), as the mean over directions with its two parts (left), and in total along the conventional cell's axes (right).

#### Which phonons carry it

| Frequency (THz) | Particle conductivity at 300 K (mW/(m K)) |
| --- | --- |
| 0.00 to 0.49 | 27.7 |
| 0.49 to 0.97 | 15.6 |
| 0.97 to 1.46 | 4.0 |
| 1.46 to 1.94 | 1.9 |
| 1.94 to 2.43 | 0.4 |
| 2.43 to 2.92 | 0.1 |
| 2.92 to 3.40 | 0.0 |
| 3.40 to 3.89 | 0.0 |
| 3.89 to 4.38 | 0.1 |
| 4.38 to 4.86 | 0.0 |
| 4.86 to 5.35 | 0.1 |
| 5.35 to 5.83 | 3.0 |
| 5.83 to 6.32 | 0.4 |
| 6.32 to 6.81 | 0.0 |
| 6.81 to 7.29 | 0.1 |
| 7.29 to 7.78 | 0.1 |
| 7.78 to 8.27 | 0.0 |
| 8.27 to 8.75 | 0.1 |
| 8.75 to 9.24 | 0.0 |
| 9.24 to 9.72 | 0.1 |

| Mean free path up to (nm) | Share of the particle conductivity |
| --- | --- |
| 0.060 | 0.4% |
| 0.12 | 1.5% |
| 0.24 | 3.8% |
| 0.48 | 11.5% |
| 0.96 | 22.9% |
| 1.9 | 35.4% |
| 3.9 | 62.0% |
| 7.7 | 78.4% |
| 15 | 93.2% |
| 31 | 96.9% |

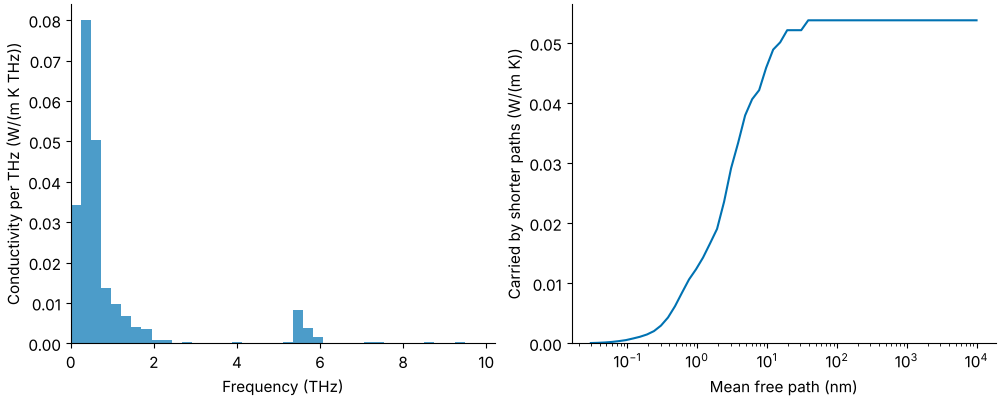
Which phonons of S79 carry the particle part of the conductivity at 300 K, by frequency (left) and accumulated over mean free path (right). Half of it comes from under 0.5 THz, and half from paths shorter than 2.8 nm.

Walls a distance L apart add a rate of about v/L to each mode. This is the mean conductivity with them, taking the terms between branches as unchanged, beside that of an isotopically pure crystal.

| T (K) | Large crystal | L = 10 nm | L = 30 nm | L = 100 nm | L = 1,000 nm | No isotopes |
| --- | --- | --- | --- | --- | --- | --- |
| 100 | 0.240 | 0.166 | 0.197 | 0.221 | 0.237 | 0.241 |
| 300 | 0.164 | 0.150 | 0.158 | 0.162 | 0.164 | 0.165 |
| 600 | 0.151 | 0.146 | 0.149 | 0.150 | 0.150 | 0.151 |

#### Convergence

At 300 K, as means over directions in W/(m K):

| Run | Wave vectors | Range of the constants (Å) | As particles | Between branches | Total |
| --- | --- | --- | --- | --- | --- |
| Main | 160 | 7.04 | 0.054 | 0.111 | 0.164 |
| Coarser mesh | 48 | 7.04 | 0.055 | 0.109 | 0.164 |
| Coarser mesh and shorter range | 48 | 5.77 | 0.052 | 0.109 | 0.161 |

The conductivity of S79 by mesh, at 300 K in W/(m K):

| Run | Wave vectors | Of those, on the line through Γ along the cell's longest repeat | Along that repeat | Along a | Along b | Along c | Mean | Largest share of the particle part in one mode and its images |
| --- | --- | --- | --- | --- | --- | --- | --- | --- |
| Main | 160 | 2 | 0.144 | 0.201 | 0.158 | 0.144 | 0.164 | 3% |
| Second run | 189 | 3 | 0.156 | 0.200 | 0.158 | 0.156 | 0.168 | 4% |

The runs' differences give an error bar on the mean at 300 K. Where the finer mesh gives more, what a mesh misses is taken to go as its spacing.

| Source | Arithmetic | Change (W/(m K)) |
| --- | --- | --- |
| Mesh, carried on to an endless one | (0.164 − 0.164)/(∛(160/48) − 1) | 0.000 |
| Range of the constants | 0.161 − 0.164 | −0.003 |

The root of the sum of their squares is 0.003 W/(m K).

A finite mesh misses the longest sound waves, and relaxation times treat collisions that keep the crystal momentum as if they resisted the flow. Both tend to make the value too low, and leaving out four-phonon scattering and defects makes it too high.

### The polymorph's values

At 300 K the mean is 0.164 ± 0.003 W/(m K). That bar is the mean's alone, and covers the mesh and the range of the third-order constants, but those constants weren't tested against DFT for S79. It doesn't cover the harmonic supercell's size, four-phonon scattering, the shift of frequencies with temperature or defects, which may matter more.

At 300 K S79 conducts 0.201, 0.158 and 0.144 W/(m K) along its conventional axes a, b and c. Half of its particle part comes from mean free paths under 2.8 nm, and grains of 30 nm would bring the mean down to 0.158 W/(m K).

The main mesh of S79 misses the sound waves that run straight along the cell's longest repeat. It gives 0.144 W/(m K) that way at 300 K, against 0.156 on 189 wave vectors, which include them, and the mean goes from 0.164 to 0.168. A mesh that is fine along that line and coarse across it can overstate those waves instead. The bar doesn't cover this, and the anisotropy and the course with temperature in that direction are no surer than these differences. The formula for the coherence counts beating within one layer, chain or molecular unit as flow, even where no force joins that unit to the next. So it can overstate the conductivity across weak bonds, and with it the mean, which the bar doesn't cover. In S79 46% of the rms force at 300 K isn't harmonic, so its values at that temperature and above are rough. No separate long-range electric term is added to the phonons, so the splitting of longitudinal from transverse optical modes is missing at Γ and rough near it. The values are for a perfect crystal, and assume that the phase survives at each temperature.



Further known sources of error: the mesh of k-points or wave vectors; the Lorentzian lines, which overstate the terms between branches.

## Inelastic neutron scattering of polymorph S79

The phonons here are calculated in the learned interatomic potential that was used for the structure search.

A neutron that creates a phonon loses that phonon's energy, so the scattering at each momentum transfer Q maps the spectrum. For one mode of angular frequency ω and eigenvector e, the strength is |Σ b·exp(−Q·U·Q/2)·(Q·e)/√m|²·(n + 1)·ħ/(2ω). Σ runs over the primitive cell's N atoms, b is the natural element's coherent scattering length in pymatgen's table, U the atom's mean square displacement, m its mass and n the mode's occupation. The dynamical matrix is taken at Q with the atoms' positions in its phases, so e already holds the phase factor through which the atoms interfere. S(Q, E) is the sum of the strengths in an energy bin, averaged over the directions of Q, and divided by N and by the bin's width. Modes under 0.1 THz are left out.

### Polymorph S79

The phonons are the learned potential's, from a supercell of 320 atoms. In each of 40 shells of Q, 0.25 1/Å thick, 100 vectors were drawn at random. The table gives S(Q, E) in thousandths of fm² per meV and atom, averaged over ranges of Q in 1/Å. Empty rows are skipped. Below the optical modes the scattering comes from few of the vectors, and is the least sure. Warming fills the low modes, but its thermal factor also weakens every one-phonon line, so the warm spectrum can lie under the cold one at high energies.

| Energy (meV) | 20 K, Q 0 to 2 | 20 K, Q 2 to 4 | 20 K, Q 4 to 6 | 20 K, Q 6 to 8 | 20 K, Q 8 to 10 | 300 K, Q 2 to 10 |
| --- | --- | --- | --- | --- | --- | --- |
| 0.0 to 1.0 | 6.8 | 36.4 | 101.6 | 175.5 | 246.6 | 317.6 |
| 1.0 to 2.1 | 13.8 | 96.7 | 278.5 | 469.0 | 682.0 | 682.8 |
| 2.1 to 3.1 | 19.8 | 164.4 | 420.9 | 781.5 | 1036.1 | 887.3 |
| 3.1 to 4.2 | 17.3 | 150.4 | 375.5 | 645.9 | 901.3 | 633.4 |
| 4.2 to 5.2 | 13.5 | 109.1 | 278.4 | 487.6 | 707.3 | 405.1 |
| 5.2 to 6.3 | 9.2 | 68.8 | 175.2 | 301.5 | 465.4 | 219.6 |
| 6.3 to 7.3 | 5.9 | 45.9 | 116.8 | 199.7 | 301.6 | 129.2 |
| 7.3 to 8.4 | 2.9 | 23.4 | 61.2 | 107.7 | 156.4 | 63.7 |
| 8.4 to 9.4 | 1.7 | 13.2 | 32.5 | 57.7 | 85.3 | 28.1 |
| 9.4 to 10.5 | 2.2 | 15.6 | 39.0 | 70.2 | 100.7 | 31.5 |
| 10.5 to 11.5 | 2.0 | 10.6 | 26.7 | 46.7 | 67.0 | 18.5 |
| 11.5 to 12.5 | 2.8 | 14.4 | 37.0 | 64.2 | 89.4 | 25.1 |
| 12.5 to 13.6 | 0.5 | 2.9 | 7.3 | 11.8 | 17.4 | 4.5 |
| 14.6 to 15.7 | 2.3 | 11.2 | 25.9 | 48.9 | 70.4 | 14.8 |
| 16.7 to 17.8 | 1.0 | 8.2 | 20.1 | 34.9 | 54.6 | 12.6 |
| 18.8 to 19.9 | 1.2 | 7.2 | 17.8 | 31.6 | 46.2 | 9.9 |
| 20.9 to 22.0 | 0.6 | 2.5 | 6.6 | 11.2 | 16.3 | 2.8 |
| 22.0 to 23.0 | 1.3 | 5.8 | 14.9 | 27.8 | 40.7 | 9.0 |
| 23.0 to 24.0 | 0.5 | 1.9 | 4.9 | 8.5 | 13.9 | 2.8 |
| 24.0 to 25.1 | 0.8 | 3.2 | 8.1 | 15.1 | 22.5 | 4.6 |
| 25.1 to 26.1 | 1.6 | 5.5 | 15.1 | 29.4 | 42.2 | 7.2 |
| 28.2 to 29.3 | 0.1 | 0.5 | 1.2 | 1.5 | 1.6 | 0.3 |
| 29.3 to 30.3 | 0.3 | 2.0 | 4.4 | 6.6 | 7.1 | 1.1 |
| 30.3 to 31.4 | 0.2 | 1.6 | 3.6 | 5.2 | 5.8 | 1.1 |
| 31.4 to 32.4 | 0.3 | 2.2 | 4.7 | 6.4 | 6.8 | 1.3 |
| 32.4 to 33.5 | 0.0 | 0.3 | 0.6 | 0.9 | 1.2 | 0.2 |
| 33.5 to 34.5 | 0.3 | 1.9 | 4.3 | 6.1 | 7.2 | 1.3 |
| 34.5 to 35.5 | 0.6 | 4.8 | 10.6 | 15.8 | 18.0 | 3.7 |
| 35.5 to 36.6 | 0.2 | 1.3 | 3.4 | 4.9 | 6.1 | 1.2 |
| 36.6 to 37.6 | 0.1 | 0.7 | 1.7 | 2.4 | 2.8 | 0.5 |
| 37.6 to 38.7 | 0.5 | 3.7 | 8.2 | 12.5 | 14.2 | 2.7 |
| 38.7 to 39.7 | 0.4 | 2.5 | 6.0 | 9.4 | 10.9 | 1.9 |
| 39.7 to 40.8 | 0.3 | 2.1 | 4.9 | 7.4 | 8.1 | 1.6 |

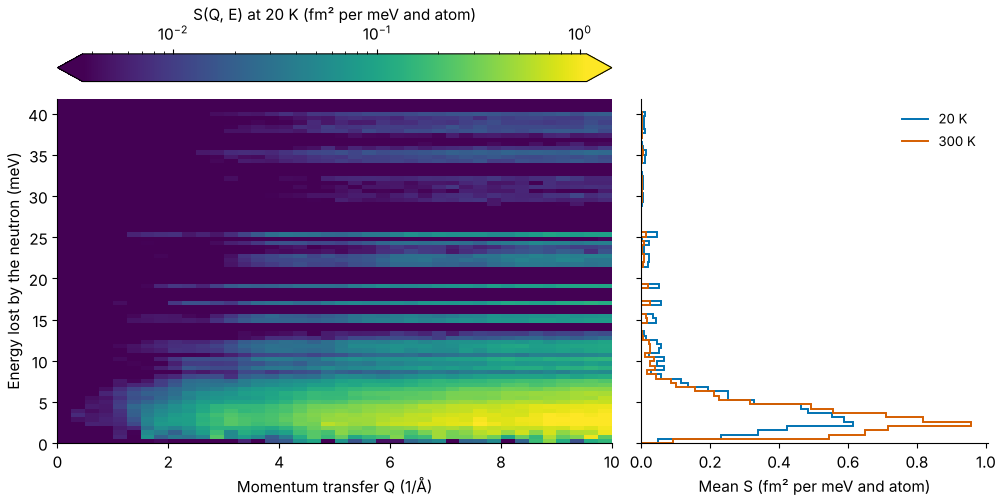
The coherent one-phonon scattering by a powder of S79 at 20 K (left, on a logarithmic scale), and its mean over Q from 2 to 10 1/Å at two temperatures (right). The speckle comes from sampling 100 vectors in each shell of Q.

These are the peaks of the mean spectrum at 20 K. A peak is a bin, 0.52 meV wide, that stands over three combined standard errors above the dip between it and any higher one. The search starts after the first bin that lies wholly above 0.1 THz, and at most the ten highest are listed.

| Energy (meV) | THz | S (fm² per meV and atom) | Standard error of S over ten batches of directions |
| --- | --- | --- | --- |
| 2.4 | 0.57 | 0.6145 | ±0.0094 |
| 9.1 | 2.21 | 0.0673 | ±0.0009 |
| 10.2 | 2.46 | 0.0674 | ±0.0009 |
| 11.8 | 2.84 | 0.0560 | ±0.0009 |
| 14.9 | 3.60 | 0.0426 | ±0.0008 |
| 17.0 | 4.11 | 0.0588 | ±0.0007 |
| 19.1 | 4.61 | 0.0514 | ±0.0009 |
| 22.7 | 5.50 | 0.0227 | ±0.0002 |
| 24.3 | 5.88 | 0.0227 | ±0.0003 |
| 25.4 | 6.13 | 0.0461 | ±0.0011 |

### Limits

As a test, six supercells were drawn from the harmonic phonons' own distribution of displacements, with zero-point motion. This is the rms force that the harmonic constants miss in them, as a share of the whole, at the first of 100, 300 and 600 K where it passes 40%. A large share need not shift an element's mean frequency much.

| T (K) | All atoms of S79 | Li | Ag | In | I | Au |
| --- | --- | --- | --- | --- | --- | --- |
| 300 | 46% | 41% | 72% | 27% | 35% | 60% |

The bars cover the sampling alone. Incoherent scattering, absorption, scattering by several phonons and the modes' widths are left out, as is which Q and E an instrument can reach. In S79 46% of the rms force at 300 K isn't harmonic, so its values at that temperature and above are rough. No separate long-range electric term is added to the phonons, so the splitting of longitudinal from transverse optical modes is missing at Γ and rough near it. Neutrons are strongly absorbed by natural In, and that absorption is left out.

## Powder patterns and thermal motion of polymorph S79

DFT here is VASP in r²SCAN+rVV10.

The phonons here are calculated in the learned interatomic potential that was used for the structure search.

A powder pattern is how a laboratory would recognise the phase. The lines' places follow from the cell by Bragg's law, λ = 2d sin θ, and their strengths from the structure factor F = Σ f·exp(−2π² g·U·g)·exp(2πi g·r), summed over the atoms. Here g is the reciprocal vector of length 1/d, r an atom's place, U its tensor of mean square displacements, and f its scattering strength. For X-rays f starts at the atomic number and falls with sin θ/λ, and for neutrons it's a fixed length, which doesn't grow with the atomic number. Both come from standard tables for neutral, natural atoms. The wavelength is set to λ = 1.5406 Å (copper Kα₁) throughout.

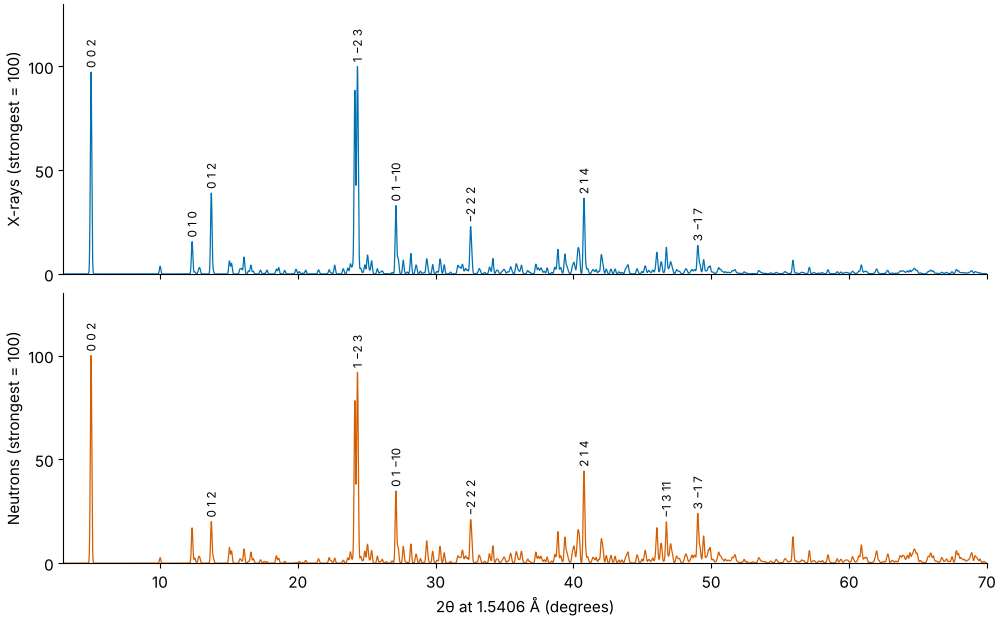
The calculated powder pattern of S79, for X-rays (top) and neutrons (bottom). Lines are given a full width of 0.12°, and some strong peaks are labelled, in the conventional cell of S79, by the reflection that adds the most at their top.

### Polymorph S79

DFT's static cell, in P1, has a = 6.036, b = 7.687 and c = 35.058 Å, with α = 94.2°, β = 90.0° and γ = 113.0°. The thermal strain comes from the learned potential's phonons in twelve strained cells. To first order it is the elastic compliance times Σ E·γ/V, where E is a mode's energy with its zero-point part, γ its Grüneisen tensor and V the volume. At 300 K that gives 0.74%, 1.57% and 1.08% along a, b and c. The cell then has a = 6.081, b = 7.809 and c = 35.437 Å, with α = 94.7°, β = 90.1° and γ = 112.8°, which is 3.5% larger in volume. The fractional coordinates are left as DFT's.

#### Thermal motion

An atom of mass m has U = Σ E·e·e*/(m·ω²), averaged over the mesh's wave vectors and summed over the branches, where E is a mode's energy with its zero-point part and e the atom's part of its eigenvector. These come from the learned potential's harmonic phonons, on a mesh of 14×12×2. A finite mesh misses a little of the longest waves' motion. At 300 K the distinct sites have the following, in Å², with B = 8π²U for the mean.

| Element and Wyckoff letter | x | y | z | Least U | Middle | Greatest | Mean U | B |
| --- | --- | --- | --- | --- | --- | --- | --- | --- |
| Li a | 0.5972 | 0.1181 | 0.9619 | 0.0422 | 0.0449 | 0.0486 | 0.0452 | 3.57 |
| Li a | 0.0535 | 0.0546 | 0.4695 | 0.0373 | 0.0490 | 0.0739 | 0.0534 | 4.21 |
| Li a | 0.2573 | 0.4520 | 0.2949 | 0.0377 | 0.0647 | 0.0938 | 0.0654 | 5.16 |
| Li a | 0.4439 | 0.7978 | 0.1233 | 0.0425 | 0.0500 | 0.0600 | 0.0508 | 4.01 |
| Ag a | 0.7903 | 0.4418 | 0.7975 | 0.0461 | 0.0604 | 0.0641 | 0.0569 | 4.49 |
| Ag a | 0.7097 | 0.5788 | 0.7139 | 0.0403 | 0.0428 | 0.0651 | 0.0494 | 3.90 |
| Ag a | 0.9266 | 0.7082 | 0.6318 | 0.0456 | 0.0597 | 0.0642 | 0.0565 | 4.46 |
| Ag a | 0.2614 | 0.6351 | 0.2105 | 0.0361 | 0.0456 | 0.0574 | 0.0464 | 3.66 |
| In a | 0.4763 | 0.8795 | 0.5466 | 0.0303 | 0.0315 | 0.0362 | 0.0327 | 2.58 |
| In a | 0.1761 | 0.2770 | 0.8819 | 0.0293 | 0.0298 | 0.0317 | 0.0302 | 2.39 |
| In a | 0.0172 | 0.9579 | 0.0417 | 0.0296 | 0.0306 | 0.0319 | 0.0307 | 2.42 |
| In a | 0.1452 | 0.2490 | 0.3821 | 0.0297 | 0.0434 | 0.0457 | 0.0396 | 3.13 |
| I a | 0.1951 | 0.8136 | 0.9809 | 0.0289 | 0.0365 | 0.0511 | 0.0388 | 3.06 |
| I a | 0.1713 | 0.9066 | 0.7013 | 0.0334 | 0.0362 | 0.0423 | 0.0373 | 2.95 |
| I a | 0.6438 | 0.7528 | 0.7868 | 0.0314 | 0.0402 | 0.0412 | 0.0376 | 2.97 |
| I a | 0.0667 | 0.5764 | 0.5625 | 0.0289 | 0.0413 | 0.0500 | 0.0401 | 3.16 |
| I a | 0.3836 | 0.1881 | 0.5290 | 0.0320 | 0.0356 | 0.0582 | 0.0419 | 3.31 |
| I a | 0.3405 | 0.1365 | 0.8189 | 0.0282 | 0.0391 | 0.0523 | 0.0399 | 3.15 |
| I a | 0.8422 | 0.2509 | 0.7274 | 0.0323 | 0.0369 | 0.0426 | 0.0373 | 2.94 |
| I a | 0.4980 | 0.4213 | 0.9428 | 0.0290 | 0.0380 | 0.0495 | 0.0388 | 3.07 |
| I a | 0.7821 | 0.0153 | 0.6095 | 0.0297 | 0.0408 | 0.0548 | 0.0417 | 3.30 |
| I a | 0.7709 | 0.9754 | 0.9002 | 0.0276 | 0.0352 | 0.0534 | 0.0387 | 3.06 |
| I a | 0.4658 | 0.4017 | 0.6415 | 0.0319 | 0.0395 | 0.0422 | 0.0379 | 2.99 |
| I a | 0.0739 | 0.5821 | 0.8653 | 0.0291 | 0.0401 | 0.0448 | 0.0380 | 3.00 |
| I a | 0.6508 | 0.7452 | 0.4839 | 0.0339 | 0.0393 | 0.0640 | 0.0457 | 3.61 |
| I a | 0.6988 | 0.9569 | 0.1927 | 0.0337 | 0.0387 | 0.0479 | 0.0401 | 3.17 |
| I a | 0.1874 | 0.7819 | 0.2849 | 0.0324 | 0.0534 | 0.0551 | 0.0470 | 3.71 |
| I a | 0.6147 | 0.6562 | 0.0602 | 0.0286 | 0.0395 | 0.0482 | 0.0388 | 3.06 |
| I a | 0.9179 | 0.2611 | 0.0231 | 0.0290 | 0.0350 | 0.0519 | 0.0386 | 3.05 |
| I a | 0.8462 | 0.1529 | 0.3181 | 0.0358 | 0.0540 | 0.0645 | 0.0514 | 4.06 |
| I a | 0.3761 | 0.3059 | 0.2265 | 0.0365 | 0.0440 | 0.0495 | 0.0433 | 3.42 |
| I a | 0.9463 | 0.3524 | 0.4457 | 0.0338 | 0.0510 | 0.0572 | 0.0473 | 3.74 |
| I a | 0.3293 | 0.0979 | 0.1040 | 0.0300 | 0.0373 | 0.0541 | 0.0405 | 3.20 |
| I a | 0.2408 | 0.9478 | 0.4034 | 0.0427 | 0.0434 | 0.0584 | 0.0482 | 3.80 |
| I a | 0.0367 | 0.4764 | 0.1367 | 0.0305 | 0.0441 | 0.0450 | 0.0399 | 3.15 |
| I a | 0.5489 | 0.5453 | 0.3616 | 0.0397 | 0.0522 | 0.0609 | 0.0509 | 4.02 |
| Au a | 0.2492 | 0.5060 | 0.7540 | 0.0329 | 0.0382 | 0.0430 | 0.0380 | 3.00 |
| Au a | 0.3201 | 0.6497 | 0.6744 | 0.0334 | 0.0383 | 0.0423 | 0.0380 | 3.00 |
| Au a | 0.7973 | 0.5521 | 0.2488 | 0.0392 | 0.0424 | 0.0466 | 0.0428 | 3.38 |
| Au a | 0.8769 | 0.7112 | 0.1711 | 0.0352 | 0.0405 | 0.0441 | 0.0399 | 3.15 |

| T (K) | Mean U of Li | Mean U of Ag | Mean U of In | Mean U of I | Mean U of Au |
| --- | --- | --- | --- | --- | --- |
| 0 | 0.0108 | 0.0035 | 0.0023 | 0.0029 | 0.0023 |
| 100 | 0.0220 | 0.0178 | 0.0114 | 0.0142 | 0.0134 |
| 200 | 0.0373 | 0.0350 | 0.0223 | 0.0279 | 0.0265 |
| 300 | 0.0537 | 0.0523 | 0.0333 | 0.0417 | 0.0397 |
| 400 | 0.0705 | 0.0696 | 0.0443 | 0.0555 | 0.0529 |
| 600 | 0.1046 | 0.1044 | 0.0664 | 0.0832 | 0.0793 |
| 900 | 0.1561 | 0.1565 | 0.0996 | 0.1247 | 0.1189 |

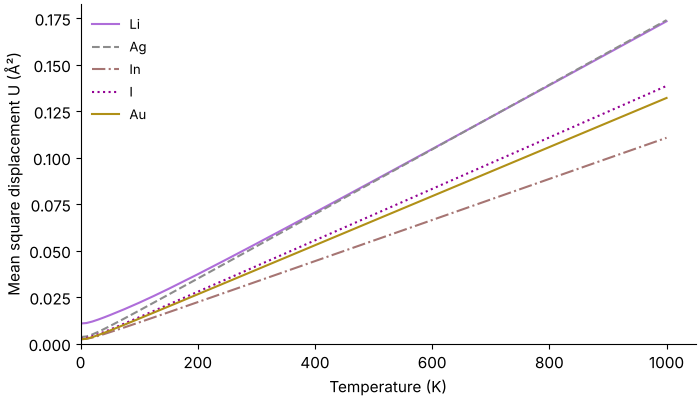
The harmonic mean square displacement along one direction in S79, averaged over directions and over each element's atoms. What remains at 0 K is zero-point motion.

#### The strongest X-ray line, worked through

For 0 0 2, d = 17.6478 Å, so 2θ = 5.00° and sin θ/λ = 0.0283 per Å. Each element's sum is over its atoms in the calculated cell of 40, and holds their phases and thermal factors.

| Element | f (electrons) | Sum, real part | Imaginary part |
| --- | --- | --- | --- |
| Li | 2.90 | 0.989 | −0.369 |
| Ag | 46.71 | −2.683 | 1.345 |
| In | 48.66 | 1.871 | −0.938 |
| I | 52.64 | 0.687 | −0.225 |
| Au | 78.62 | −3.120 | 1.611 |

Adding f times each sum gives |F| = 273.9 electrons. The line's strength is |F|² times the number of equivalent reflections, 2, times the Lorentz and polarisation factor (1 + cos²2θ)/(sin²θ·cos θ) = 1046.8. Neutrons have the same form without the factor 1 + cos²2θ.

#### Lines

From 2θ = 3.1° to 70°, 251 distinct reflections reach 1% of the strongest for X-rays or for neutrons. These are the 150 strongest. Reflections that overlap are listed apart.

| h k l | d (Å) | 2θ (°) | Equivalents | X-ray F (electrons) | X-ray strength (strongest = 100) | Neutron F (fm) | Neutron strength (strongest = 100) |
| --- | --- | --- | --- | --- | --- | --- | --- |
| 0 0 2 | 17.6478 | 5.00 | 2 | 273.9 | 100.0 | 34.3 | 100.0 |
| 0 0 4 | 8.8239 | 10.02 | 2 | 106.9 | 3.8 | 11.1 | 2.6 |
| 0 1 0 | 7.1695 | 12.34 | 2 | 268.0 | 15.6 | 34.2 | 16.5 |
| 0 0 5 | 7.0591 | 12.53 | 2 | 70.1 | 1.0 | 13.5 | 2.5 |
| 0 1 1 | 6.9066 | 12.81 | 2 | 95.7 | 1.8 | 14.1 | 2.6 |
| 0 1 −2 | 6.8595 | 12.90 | 2 | 115.4 | 2.6 | 12.9 | 2.2 |
| 0 1 2 | 6.4445 | 13.73 | 2 | 478.8 | 40.0 | 41.8 | 19.9 |
| 0 1 −3 | 6.3809 | 13.87 | 2 | 90.4 | 1.4 | 15.4 | 2.6 |
| 0 0 6 | 5.8826 | 15.05 | 2 | 202.5 | 5.9 | 26.3 | 6.6 |
| 0 1 −4 | 5.8249 | 15.20 | 2 | 190.9 | 5.2 | 24.9 | 5.8 |
| 1 0 0 | 5.6022 | 15.81 | 2 | 120.4 | 1.9 | 12.9 | 1.4 |
| 1 0 1 | 5.5020 | 16.10 | 2 | 180.3 | 4.1 | 20.1 | 3.4 |
| −1 1 1 | 5.4974 | 16.11 | 2 | 184.9 | 4.3 | 20.6 | 3.5 |
| 0 1 4 | 5.3358 | 16.60 | 2 | 192.0 | 4.4 | 26.0 | 5.3 |
| 1 0 −4 | 4.8093 | 18.43 | 2 | 115.8 | 1.3 | 18.0 | 2.1 |
| 1 −1 4 | 4.7982 | 18.48 | 2 | 113.0 | 1.2 | 16.6 | 1.8 |
| 0 1 −6 | 4.7611 | 18.62 | 2 | 182.8 | 3.1 | 19.2 | 2.3 |
| 0 1 −8 | 3.9170 | 22.68 | 2 | 263.9 | 4.3 | 23.7 | 2.4 |
| 1 −2 1 | 3.7609 | 23.64 | 2 | 182.8 | 1.9 | 21.1 | 1.8 |
| 1 1 −2 | 3.7332 | 23.82 | 2 | 264.9 | 3.9 | 34.8 | 4.7 |
| −1 2 1 | 3.7065 | 23.99 | 2 | 205.7 | 2.3 | 17.7 | 1.2 |
| −1 1 7 | 3.6848 | 24.13 | 2 | 913.5 | 45.6 | 101.7 | 39.2 |
| 1 0 7 | 3.6818 | 24.15 | 2 | 925.4 | 46.7 | 103.0 | 40.1 |
| 1 1 −3 | 3.6590 | 24.31 | 2 | 1037.0 | 57.9 | 116.0 | 50.3 |
| 1 −2 3 | 3.6507 | 24.36 | 2 | 1073.0 | 61.7 | 123.3 | 56.6 |
| 0 1 8 | 3.6160 | 24.60 | 2 | 177.4 | 1.7 | 24.7 | 2.2 |
| 0 1 −9 | 3.5779 | 24.87 | 2 | 214.7 | 2.4 | 29.3 | 3.1 |
| 0 2 −2 | 3.5759 | 24.88 | 2 | 185.5 | 1.8 | 25.3 | 2.3 |
| 1 1 −4 | 3.5526 | 25.05 | 2 | 364.4 | 6.7 | 45.0 | 7.2 |
| 1 −2 4 | 3.5443 | 25.11 | 2 | 288.9 | 4.2 | 30.4 | 3.2 |
| 1 1 3 | 3.5107 | 25.35 | 2 | 252.8 | 3.1 | 29.1 | 2.9 |
| −1 2 3 | 3.5071 | 25.38 | 2 | 264.4 | 3.4 | 30.6 | 3.2 |
| 0 2 2 | 3.4533 | 25.78 | 2 | 233.5 | 2.6 | 31.8 | 3.4 |
| 0 1 −10 | 3.2851 | 27.12 | 2 | 886.2 | 33.5 | 106.7 | 34.5 |
| 1 0 −9 | 3.2691 | 27.26 | 2 | 311.8 | 4.1 | 37.3 | 4.2 |
| 1 −1 9 | 3.2630 | 27.31 | 2 | 319.4 | 4.3 | 37.4 | 4.2 |
| 0 2 4 | 3.2222 | 27.66 | 2 | 327.5 | 4.4 | 46.8 | 6.4 |
| −1 1 9 | 3.1620 | 28.20 | 2 | 408.0 | 6.5 | 45.1 | 5.7 |
| 1 0 9 | 3.1593 | 28.22 | 2 | 315.5 | 3.9 | 36.4 | 3.7 |
| 1 1 −7 | 3.1234 | 28.56 | 2 | 248.6 | 2.4 | 29.2 | 2.3 |
| 1 −2 7 | 3.1165 | 28.62 | 2 | 280.4 | 3.0 | 32.5 | 2.9 |
| 0 2 5 | 3.0868 | 28.90 | 2 | 192.1 | 1.4 | 28.9 | 2.2 |
| 2 −1 0 | 3.0406 | 29.35 | 2 | 433.6 | 6.8 | 61.6 | 9.9 |
| −2 1 2 | 2.9972 | 29.79 | 2 | 270.4 | 2.6 | 35.8 | 3.2 |
| 2 −1 2 | 2.9956 | 29.80 | 2 | 246.6 | 2.1 | 32.1 | 2.6 |
| 0 2 6 | 2.9464 | 30.31 | 2 | 388.1 | 5.1 | 50.2 | 6.2 |
| 0 0 12 | 2.9413 | 30.36 | 2 | 295.8 | 2.9 | 31.4 | 2.4 |
| 1 1 7 | 2.9168 | 30.63 | 2 | 285.9 | 2.7 | 34.3 | 2.8 |
| −1 2 7 | 2.9162 | 30.63 | 2 | 225.6 | 1.7 | 29.5 | 2.1 |
| 1 0 −11 | 2.8290 | 31.60 | 2 | 288.0 | 2.6 | 31.2 | 2.2 |
| 1 −1 11 | 2.8245 | 31.65 | 2 | 266.6 | 2.2 | 27.7 | 1.7 |
| 1 1 −9 | 2.8167 | 31.74 | 2 | 248.6 | 1.9 | 26.9 | 1.6 |
| 1 −2 9 | 2.8110 | 31.81 | 2 | 243.4 | 1.8 | 24.8 | 1.4 |
| 2 0 0 | 2.8011 | 31.92 | 2 | 265.8 | 2.1 | 36.1 | 2.9 |
| 2 −2 0 | 2.7974 | 31.97 | 2 | 296.0 | 2.6 | 37.6 | 3.1 |
| 2 −2 2 | 2.7773 | 32.21 | 2 | 212.9 | 1.3 | 27.6 | 1.7 |
| 2 0 2 | 2.7510 | 32.52 | 2 | 619.3 | 11.1 | 65.7 | 9.3 |
| −2 2 2 | 2.7487 | 32.55 | 2 | 593.6 | 10.2 | 61.8 | 8.2 |
| −1 1 11 | 2.7441 | 32.61 | 2 | 366.4 | 3.9 | 46.4 | 4.6 |
| 1 0 11 | 2.7417 | 32.63 | 2 | 413.9 | 4.9 | 51.0 | 5.6 |
| 2 −2 4 | 2.6927 | 33.25 | 2 | 201.1 | 1.1 | 28.8 | 1.7 |
| 2 0 4 | 2.6422 | 33.90 | 2 | 235.0 | 1.5 | 31.7 | 2.0 |
| −2 2 4 | 2.6413 | 33.91 | 2 | 238.4 | 1.5 | 32.3 | 2.1 |
| −1 2 9 | 2.6228 | 34.16 | 2 | 391.8 | 4.0 | 47.8 | 4.5 |
| 1 1 9 | 2.6228 | 34.16 | 2 | 372.0 | 3.6 | 44.0 | 3.8 |
| 2 0 −6 | 2.5655 | 34.95 | 2 | 242.6 | 1.5 | 30.9 | 1.8 |
| 2 −2 6 | 2.5597 | 35.03 | 2 | 233.4 | 1.3 | 31.5 | 1.9 |
| 1 1 −11 | 2.5318 | 35.43 | 2 | 310.7 | 2.3 | 41.3 | 3.1 |
| 1 −2 11 | 2.5272 | 35.49 | 2 | 282.0 | 1.9 | 36.7 | 2.5 |
| 1 2 −5 | 2.5032 | 35.84 | 2 | 307.6 | 2.2 | 37.0 | 2.5 |
| 1 −3 5 | 2.4988 | 35.91 | 2 | 300.1 | 2.1 | 36.1 | 2.3 |
| 1 0 −13 | 2.4789 | 36.21 | 2 | 342.7 | 2.7 | 45.1 | 3.6 |
| 1 −1 13 | 2.4753 | 36.26 | 2 | 314.0 | 2.3 | 40.7 | 2.9 |
| −1 1 13 | 2.4112 | 37.26 | 2 | 328.3 | 2.3 | 37.2 | 2.3 |
| 1 0 13 | 2.4091 | 37.29 | 2 | 325.8 | 2.3 | 36.6 | 2.2 |
| 1 2 −7 | 2.3885 | 37.63 | 2 | 271.5 | 1.6 | 31.3 | 1.6 |
| 0 3 −5 | 2.3277 | 38.65 | 2 | 300.3 | 1.8 | 32.1 | 1.6 |
| 0 1 14 | 2.3145 | 38.88 | 2 | 736.2 | 10.6 | 90.7 | 12.8 |
| 0 3 −6 | 2.2865 | 39.38 | 2 | 684.0 | 8.9 | 85.2 | 11.0 |
| 2 1 2 | 2.2837 | 39.43 | 2 | 232.5 | 1.0 | 33.6 | 1.7 |
| −2 3 2 | 2.2804 | 39.48 | 2 | 297.1 | 1.7 | 39.0 | 2.3 |
| 1 −2 13 | 2.2762 | 39.56 | 2 | 268.1 | 1.4 | 34.5 | 1.8 |
| 0 3 4 | 2.2564 | 39.92 | 2 | 400.6 | 3.0 | 55.2 | 4.5 |
| 2 1 3 | 2.2519 | 40.01 | 2 | 317.9 | 1.9 | 39.6 | 2.3 |
| 1 2 −9 | 2.2506 | 40.03 | 2 | 313.7 | 1.8 | 43.3 | 2.8 |
| −2 3 3 | 2.2490 | 40.06 | 2 | 289.3 | 1.5 | 39.4 | 2.3 |
| 1 −3 9 | 2.2468 | 40.10 | 2 | 309.3 | 1.7 | 41.2 | 2.5 |
| 0 3 −7 | 2.2383 | 40.26 | 2 | 421.8 | 3.2 | 55.1 | 4.4 |
| 2 0 −10 | 2.2340 | 40.34 | 2 | 746.9 | 10.1 | 93.2 | 12.6 |
| 2 −2 10 | 2.2289 | 40.44 | 2 | 715.4 | 9.2 | 87.6 | 11.1 |
| 2 1 4 | 2.2126 | 40.75 | 2 | 1083.3 | 20.7 | 131.7 | 24.7 |
| −2 3 4 | 2.2102 | 40.79 | 2 | 1079.9 | 20.5 | 129.9 | 24.0 |
| 0 3 5 | 2.2046 | 40.90 | 2 | 367.2 | 2.4 | 47.4 | 3.2 |
| 0 3 6 | 2.1482 | 42.03 | 2 | 702.9 | 8.1 | 84.0 | 9.5 |
| −1 1 15 | 2.1435 | 42.12 | 2 | 351.2 | 2.0 | 47.2 | 3.0 |
| 1 0 15 | 2.1418 | 42.16 | 2 | 397.8 | 2.6 | 52.9 | 3.8 |
| 1 1 13 | 2.1305 | 42.39 | 2 | 299.0 | 1.4 | 40.7 | 2.2 |
| −2 3 6 | 2.1151 | 42.71 | 2 | 277.3 | 1.2 | 36.3 | 1.7 |
| 1 −3 11 | 2.1002 | 43.03 | 2 | 370.3 | 2.1 | 47.5 | 2.9 |
| 2 0 −12 | 2.0663 | 43.78 | 2 | 359.9 | 1.9 | 40.4 | 2.1 |
| 2 −2 12 | 2.0617 | 43.88 | 2 | 363.8 | 2.0 | 41.3 | 2.1 |
| 0 1 16 | 2.0574 | 43.98 | 2 | 488.2 | 3.5 | 55.2 | 3.8 |
| 1 2 −12 | 2.0301 | 44.60 | 2 | 353.7 | 1.8 | 45.4 | 2.5 |
| 3 −1 1 | 2.0028 | 45.24 | 2 | 292.8 | 1.2 | 39.9 | 1.9 |
| −3 2 1 | 2.0021 | 45.26 | 2 | 302.8 | 1.3 | 41.6 | 2.1 |
| 1 0 −17 | 1.9703 | 46.03 | 2 | 664.5 | 5.9 | 89.0 | 9.1 |
| 1 −1 17 | 1.9681 | 46.08 | 2 | 686.9 | 6.3 | 95.0 | 10.4 |
| 1 2 −13 | 1.9576 | 46.34 | 2 | 564.5 | 4.2 | 78.6 | 7.0 |
| 1 −3 13 | 1.9546 | 46.42 | 2 | 525.9 | 3.6 | 68.3 | 5.3 |
| 1 2 11 | 1.9421 | 46.74 | 2 | 572.3 | 4.2 | 76.6 | 6.6 |
| −1 3 11 | 1.9417 | 46.75 | 2 | 597.1 | 4.6 | 82.6 | 7.6 |
| 1 −4 0 | 1.9402 | 46.79 | 2 | 323.0 | 1.3 | 44.6 | 2.2 |
| 1 3 1 | 1.9304 | 47.04 | 2 | 492.6 | 3.1 | 67.9 | 5.1 |
| −1 4 1 | 1.9284 | 47.09 | 2 | 459.6 | 2.7 | 59.0 | 3.9 |
| 1 3 2 | 1.9130 | 47.49 | 2 | 285.0 | 1.0 | 40.0 | 1.7 |
| 1 −3 14 | 1.8843 | 48.26 | 2 | 307.5 | 1.1 | 43.6 | 2.0 |
| −3 2 7 | 1.8574 | 49.00 | 2 | 748.1 | 6.5 | 103.4 | 11.1 |
| 3 −1 7 | 1.8563 | 49.04 | 2 | 738.8 | 6.3 | 102.3 | 10.8 |
| 3 0 −3 | 1.8548 | 49.08 | 2 | 510.8 | 3.0 | 69.5 | 5.0 |
| 3 −3 3 | 1.8515 | 49.17 | 2 | 519.9 | 3.1 | 68.8 | 4.9 |
| 2 2 −5 | 1.8503 | 49.20 | 2 | 302.7 | 1.1 | 44.7 | 2.1 |
| −2 2 14 | 1.8424 | 49.43 | 2 | 570.7 | 3.7 | 82.5 | 6.9 |
| 2 0 14 | 1.8409 | 49.47 | 2 | 568.7 | 3.7 | 82.4 | 6.9 |
| 2 2 −6 | 1.8295 | 49.80 | 2 | 499.9 | 2.8 | 71.4 | 5.1 |
| 2 −4 6 | 1.8254 | 49.92 | 2 | 581.4 | 3.8 | 84.4 | 7.1 |
| 0 2 16 | 1.8080 | 50.43 | 2 | 287.4 | 0.9 | 42.6 | 1.8 |
| 2 2 −7 | 1.8047 | 50.53 | 2 | 350.0 | 1.3 | 49.6 | 2.4 |
| 3 −3 7 | 1.7685 | 51.64 | 2 | 315.2 | 1.0 | 41.9 | 1.7 |
| 0 2 −19 | 1.7131 | 53.44 | 2 | 319.3 | 1.0 | 42.2 | 1.6 |
| 0 4 7 | 1.6431 | 55.91 | 2 | 404.3 | 1.4 | 57.5 | 2.8 |
| 0 2 −20 | 1.6425 | 55.93 | 2 | 764.2 | 5.0 | 105.5 | 9.3 |
| 0 4 8 | 1.6111 | 57.12 | 2 | 621.6 | 3.2 | 84.3 | 5.7 |
| 0 2 −21 | 1.5769 | 58.48 | 2 | 420.8 | 1.4 | 59.7 | 2.8 |
| 4 −2 0 | 1.5203 | 60.89 | 2 | 713.8 | 3.6 | 97.0 | 6.9 |
| 1 1 21 | 1.4953 | 62.01 | 2 | 329.6 | 0.7 | 48.9 | 1.7 |
| 1 −5 9 | 1.4778 | 62.83 | 2 | 346.5 | 0.8 | 55.9 | 2.2 |
| 1 4 −10 | 1.4603 | 63.67 | 2 | 374.7 | 0.9 | 58.6 | 2.4 |
| 1 −5 10 | 1.4586 | 63.75 | 2 | 378.2 | 0.9 | 55.5 | 2.1 |
| −3 1 17 | 1.4535 | 64.01 | 2 | 329.0 | 0.7 | 49.9 | 1.7 |
| 3 1 −13 | 1.4487 | 64.24 | 2 | 464.9 | 1.4 | 70.2 | 3.3 |
| 3 −4 13 | 1.4451 | 64.42 | 2 | 493.3 | 1.5 | 77.7 | 4.1 |
| 3 2 1 | 1.4372 | 64.82 | 2 | 382.5 | 0.9 | 57.9 | 2.2 |
| −3 5 1 | 1.4347 | 64.95 | 2 | 412.8 | 1.1 | 65.3 | 2.8 |
| 0 1 24 | 1.4160 | 65.91 | 2 | 340.1 | 0.7 | 54.5 | 1.9 |
| 2 0 −22 | 1.4145 | 65.99 | 2 | 388.8 | 0.9 | 55.5 | 2.0 |
| 2 −2 22 | 1.4122 | 66.11 | 2 | 403.0 | 1.0 | 55.4 | 2.0 |
| −3 4 13 | 1.3819 | 67.75 | 2 | 375.4 | 0.8 | 57.0 | 2.0 |
| −4 1 10 | 1.3809 | 67.81 | 2 | 434.8 | 1.1 | 70.9 | 3.2 |
| 4 −3 10 | 1.3785 | 67.95 | 2 | 486.5 | 1.3 | 80.6 | 4.1 |
| 0 0 26 | 1.3575 | 69.14 | 2 | 354.2 | 0.7 | 59.3 | 2.2 |

### Limits

As a test, six supercells were drawn from the harmonic phonons' own distribution of displacements, with zero-point motion. This is the rms force that the harmonic constants miss in them, as a share of the whole, at the first of 100, 300 and 600 K where it passes 40%. A large share need not shift an element's mean frequency much.

| T (K) | All atoms of S79 | Li | Ag | In | I | Au |
| --- | --- | --- | --- | --- | --- | --- |
| 300 | 46% | 41% | 72% | 27% | 35% | 60% |

Texture, absorption, anomalous scattering and diffuse scattering are left out. Neutrons are strongly absorbed by natural In, and that absorption is left out. In S79 46% of the rms force at 300 K isn't harmonic, so its values at that temperature and above are rough. No separate long-range electric term is added to the phonons, so the splitting of longitudinal from transverse optical modes is missing at Γ and rough near it.

## Local structure and the atoms' vibrations of polymorph S79

The phonons here are calculated in the learned interatomic potential that was used for the structure search.

Total scattering and X-ray absorption fine structure see distances between atoms, blurred by vibration. Neighbours tend to move together, so the blur is less than their separate motions would give. For two atoms joined by the unit vector d, the mean square relative displacement is σ² = d·U₁·d + d·U₂·d − 2⟨(d·u₁)(d·u₂)⟩, where U is an atom's own mean square displacement and the last term is summed over all the phonons with their phases.

### Polymorph S79

The phonons are the learned potential's, from a supercell of 320 atoms and a mesh of 14×12×2 wave vectors. Distances are those of its static structure, with no thermal expansion.

#### Near contacts

Each row is a set of contacts that symmetry makes equal, in the first shell of its two elements. Two elements are listed if their shortest distance is within 1.25 times the larger of their nearest-neighbour distances. A shell ends at the widest gap in their distances that begins within 1.35 times the shortest. σ² is in Å². The last column is the share of the two atoms' separate motion at 300 K that their moving together removes.

| Pair | Length (Å) | In the primitive cell | σ² at 20 K | σ² at 100 K | σ² at 200 K | σ² at 300 K | σ² at 450 K | σ² at 600 K | Correlation |
| --- | --- | --- | --- | --- | --- | --- | --- | --- | --- |
| Li–Ag | 3.334 | 1 | 0.0120 | 0.0212 | 0.0355 | 0.0510 | 0.0748 | 0.0990 | 36% |
| Li–Ag | 3.394 | 1 | 0.0129 | 0.0220 | 0.0367 | 0.0527 | 0.0774 | 0.1024 | 36% |
| Li–I | 2.708 | 1 | 0.0085 | 0.0093 | 0.0119 | 0.0156 | 0.0218 | 0.0283 | 82% |
| Li–I | 2.715 | 1 | 0.0087 | 0.0095 | 0.0123 | 0.0161 | 0.0225 | 0.0293 | 80% |
| Li–I | 2.728 | 1 | 0.0090 | 0.0098 | 0.0128 | 0.0169 | 0.0237 | 0.0308 | 79% |
| Li–I | 2.730 | 1 | 0.0090 | 0.0098 | 0.0128 | 0.0170 | 0.0238 | 0.0310 | 79% |
| Li–I | 2.732 | 1 | 0.0091 | 0.0099 | 0.0130 | 0.0172 | 0.0241 | 0.0314 | 80% |
| Li–I | 2.735 | 1 | 0.0091 | 0.0100 | 0.0131 | 0.0173 | 0.0243 | 0.0317 | 79% |
| Li–I | 2.749 | 1 | 0.0093 | 0.0102 | 0.0136 | 0.0180 | 0.0254 | 0.0331 | 79% |
| Li–I | 2.749 | 1 | 0.0096 | 0.0105 | 0.0139 | 0.0185 | 0.0262 | 0.0341 | 79% |
| Li–I | 2.758 | 1 | 0.0096 | 0.0106 | 0.0142 | 0.0190 | 0.0268 | 0.0350 | 84% |
| Li–I | 2.761 | 1 | 0.0097 | 0.0108 | 0.0145 | 0.0194 | 0.0275 | 0.0358 | 80% |
| Li–I | 2.763 | 1 | 0.0094 | 0.0106 | 0.0142 | 0.0190 | 0.0269 | 0.0350 | 81% |
| Li–I | 2.774 | 1 | 0.0099 | 0.0110 | 0.0149 | 0.0200 | 0.0283 | 0.0370 | 79% |
| Li–I | 2.777 | 1 | 0.0099 | 0.0112 | 0.0153 | 0.0205 | 0.0292 | 0.0381 | 82% |
| Li–I | 2.780 | 1 | 0.0101 | 0.0113 | 0.0155 | 0.0209 | 0.0298 | 0.0389 | 82% |
| Li–I | 2.786 | 1 | 0.0098 | 0.0112 | 0.0153 | 0.0206 | 0.0292 | 0.0382 | 78% |
| Li–I | 2.788 | 1 | 0.0105 | 0.0118 | 0.0163 | 0.0221 | 0.0315 | 0.0412 | 83% |
| Ag–Ag | 3.241 | 1 | 0.0101 | 0.0372 | 0.0732 | 0.1095 | 0.1640 | 0.2186 | 3% |
| Ag–Ag | 3.251 | 1 | 0.0103 | 0.0379 | 0.0747 | 0.1118 | 0.1674 | 0.2231 | 3% |
| Ag–I | 2.803 | 1 | 0.0026 | 0.0043 | 0.0077 | 0.0112 | 0.0166 | 0.0221 | 88% |
| Ag–I | 2.804 | 1 | 0.0027 | 0.0044 | 0.0077 | 0.0113 | 0.0168 | 0.0223 | 88% |
| Ag–I | 2.840 | 1 | 0.0027 | 0.0045 | 0.0080 | 0.0117 | 0.0173 | 0.0230 | 84% |
| Ag–I | 2.842 | 1 | 0.0028 | 0.0048 | 0.0086 | 0.0126 | 0.0187 | 0.0249 | 85% |
| Ag–I | 2.842 | 1 | 0.0028 | 0.0048 | 0.0086 | 0.0126 | 0.0187 | 0.0249 | 85% |
| Ag–I | 2.842 | 1 | 0.0027 | 0.0045 | 0.0081 | 0.0118 | 0.0175 | 0.0232 | 84% |
| Ag–I | 2.862 | 1 | 0.0028 | 0.0049 | 0.0089 | 0.0130 | 0.0194 | 0.0258 | 83% |
| Ag–I | 2.863 | 1 | 0.0028 | 0.0050 | 0.0089 | 0.0131 | 0.0195 | 0.0259 | 83% |
| Ag–I | 2.876 | 1 | 0.0032 | 0.0059 | 0.0107 | 0.0158 | 0.0235 | 0.0313 | 84% |
| Ag–I | 2.878 | 1 | 0.0032 | 0.0059 | 0.0108 | 0.0160 | 0.0238 | 0.0316 | 84% |
| Ag–I | 2.910 | 1 | 0.0033 | 0.0061 | 0.0113 | 0.0166 | 0.0247 | 0.0329 | 82% |
| Ag–I | 2.912 | 1 | 0.0036 | 0.0073 | 0.0137 | 0.0202 | 0.0302 | 0.0401 | 80% |
| Ag–I | 2.915 | 1 | 0.0036 | 0.0073 | 0.0136 | 0.0201 | 0.0299 | 0.0398 | 81% |
| Ag–I | 2.929 | 1 | 0.0035 | 0.0068 | 0.0126 | 0.0186 | 0.0277 | 0.0369 | 80% |
| Ag–I | 2.957 | 1 | 0.0037 | 0.0077 | 0.0143 | 0.0212 | 0.0316 | 0.0421 | 78% |
| Ag–I | 2.959 | 1 | 0.0037 | 0.0077 | 0.0145 | 0.0214 | 0.0319 | 0.0425 | 77% |
| Ag–Au | 3.013 | 1 | 0.0043 | 0.0118 | 0.0227 | 0.0338 | 0.0505 | 0.0673 | 59% |
| Ag–Au | 3.021 | 1 | 0.0045 | 0.0123 | 0.0237 | 0.0353 | 0.0528 | 0.0704 | 57% |
| Ag–Au | 3.030 | 1 | 0.0047 | 0.0131 | 0.0255 | 0.0379 | 0.0567 | 0.0756 | 55% |
| Ag–Au | 3.034 | 1 | 0.0048 | 0.0135 | 0.0262 | 0.0391 | 0.0584 | 0.0778 | 54% |
| Ag–Au | 3.091 | 1 | 0.0063 | 0.0208 | 0.0407 | 0.0608 | 0.0911 | 0.1214 | 35% |
| Ag–Au | 3.107 | 1 | 0.0068 | 0.0233 | 0.0457 | 0.0683 | 0.1023 | 0.1363 | 28% |
| Ag–Au | 3.778 | 1 | 0.0061 | 0.0202 | 0.0395 | 0.0590 | 0.0883 | 0.1177 | 28% |
| Ag–Au | 3.779 | 1 | 0.0061 | 0.0201 | 0.0394 | 0.0588 | 0.0881 | 0.1173 | 27% |
| Ag–Au | 3.782 | 1 | 0.0069 | 0.0239 | 0.0469 | 0.0701 | 0.1050 | 0.1400 | 27% |
| Ag–Au | 3.789 | 1 | 0.0068 | 0.0234 | 0.0459 | 0.0687 | 0.1028 | 0.1370 | 28% |
| Ag–Au | 3.791 | 1 | 0.0065 | 0.0220 | 0.0432 | 0.0646 | 0.0967 | 0.1288 | 26% |
| Ag–Au | 3.800 | 1 | 0.0061 | 0.0203 | 0.0398 | 0.0595 | 0.0891 | 0.1187 | 27% |
| In–I | 2.718 | 1 | 0.0016 | 0.0019 | 0.0028 | 0.0040 | 0.0058 | 0.0077 | 93% |
| In–I | 2.718 | 1 | 0.0016 | 0.0019 | 0.0028 | 0.0040 | 0.0058 | 0.0076 | 93% |
| In–I | 2.718 | 1 | 0.0016 | 0.0018 | 0.0028 | 0.0039 | 0.0057 | 0.0075 | 93% |
| In–I | 2.720 | 1 | 0.0016 | 0.0018 | 0.0028 | 0.0040 | 0.0057 | 0.0076 | 94% |
| In–I | 2.720 | 1 | 0.0016 | 0.0018 | 0.0028 | 0.0040 | 0.0057 | 0.0076 | 93% |
| In–I | 2.720 | 1 | 0.0016 | 0.0019 | 0.0028 | 0.0040 | 0.0058 | 0.0076 | 94% |
| In–I | 2.721 | 1 | 0.0016 | 0.0019 | 0.0028 | 0.0040 | 0.0058 | 0.0076 | 93% |
| In–I | 2.721 | 1 | 0.0016 | 0.0019 | 0.0028 | 0.0040 | 0.0058 | 0.0076 | 93% |
| In–I | 2.721 | 1 | 0.0016 | 0.0019 | 0.0028 | 0.0040 | 0.0058 | 0.0076 | 93% |
| In–I | 2.722 | 1 | 0.0016 | 0.0019 | 0.0029 | 0.0040 | 0.0059 | 0.0077 | 95% |
| In–I | 2.723 | 1 | 0.0016 | 0.0019 | 0.0029 | 0.0040 | 0.0058 | 0.0077 | 93% |
| In–I | 2.723 | 1 | 0.0016 | 0.0019 | 0.0028 | 0.0040 | 0.0058 | 0.0077 | 94% |
| In–I | 2.723 | 1 | 0.0016 | 0.0019 | 0.0029 | 0.0041 | 0.0059 | 0.0078 | 94% |
| In–I | 2.724 | 1 | 0.0016 | 0.0019 | 0.0029 | 0.0040 | 0.0059 | 0.0077 | 93% |
| In–I | 2.724 | 1 | 0.0016 | 0.0019 | 0.0029 | 0.0041 | 0.0059 | 0.0078 | 95% |
| In–I | 2.725 | 1 | 0.0016 | 0.0019 | 0.0029 | 0.0040 | 0.0059 | 0.0078 | 94% |
| Au–I | 2.563 | 1 | 0.0012 | 0.0014 | 0.0022 | 0.0030 | 0.0044 | 0.0058 | 97% |
| Au–I | 2.564 | 1 | 0.0012 | 0.0014 | 0.0021 | 0.0030 | 0.0044 | 0.0057 | 97% |
| Au–I | 2.565 | 1 | 0.0012 | 0.0014 | 0.0021 | 0.0030 | 0.0044 | 0.0057 | 96% |
| Au–I | 2.565 | 1 | 0.0012 | 0.0014 | 0.0022 | 0.0031 | 0.0045 | 0.0059 | 96% |
| Au–I | 2.568 | 1 | 0.0012 | 0.0014 | 0.0022 | 0.0031 | 0.0045 | 0.0059 | 95% |
| Au–I | 2.568 | 1 | 0.0012 | 0.0014 | 0.0022 | 0.0031 | 0.0045 | 0.0059 | 95% |
| Au–I | 2.570 | 1 | 0.0012 | 0.0015 | 0.0022 | 0.0031 | 0.0045 | 0.0060 | 95% |
| Au–I | 2.571 | 1 | 0.0012 | 0.0015 | 0.0022 | 0.0031 | 0.0045 | 0.0060 | 95% |
| Au–Au | 3.063 | 1 | 0.0039 | 0.0113 | 0.0220 | 0.0328 | 0.0491 | 0.0653 | 57% |
| Au–Au | 3.065 | 1 | 0.0041 | 0.0123 | 0.0239 | 0.0357 | 0.0535 | 0.0713 | 56% |

Where a shell is narrow, a measurement sees its thermal σ² and the static variance of its lengths added together. By kind, and split at any gap of over 0.2 Å, these are:

| Pair | Contacts in the primitive cell | Mean length (Å) | Static variance (Å²) | Thermal σ² at 20 K (Å²) | At 300 K | Range of lengths (Å) | Range of σ² at 300 K |
| --- | --- | --- | --- | --- | --- | --- | --- |
| Li–Ag | 2 | 3.364 | 0.0009 | 0.0125 | 0.0518 | 3.334 to 3.394 | 0.0510 to 0.0527 |
| Li–I | 16 | 2.752 | 0.0006 | 0.0094 | 0.0186 | 2.708 to 2.788 | 0.0156 to 0.0221 |
| Ag–Ag | 2 | 3.246 | 0.0000 | 0.0102 | 0.1106 | 3.241 to 3.251 | 0.1095 to 0.1118 |
| Ag–I | 16 | 2.877 | 0.0022 | 0.0031 | 0.0155 | 2.803 to 2.959 | 0.0112 to 0.0214 |
| Ag–Au from 3.01 Å | 6 | 3.049 | 0.0013 | 0.0052 | 0.0459 | 3.013 to 3.107 | 0.0338 to 0.0683 |
| Ag–Au from 3.78 Å | 6 | 3.787 | 0.0001 | 0.0064 | 0.0634 | 3.778 to 3.800 | 0.0588 to 0.0701 |
| In–I | 16 | 2.721 | 0.0000 | 0.0016 | 0.0040 | 2.718 to 2.725 | 0.0039 to 0.0041 |
| Au–I | 8 | 2.567 | 0.0000 | 0.0012 | 0.0031 | 2.563 to 2.571 | 0.0030 to 0.0031 |
| Au–Au | 2 | 3.064 | 0.0000 | 0.0040 | 0.0343 | 3.063 to 3.065 | 0.0328 to 0.0357 |

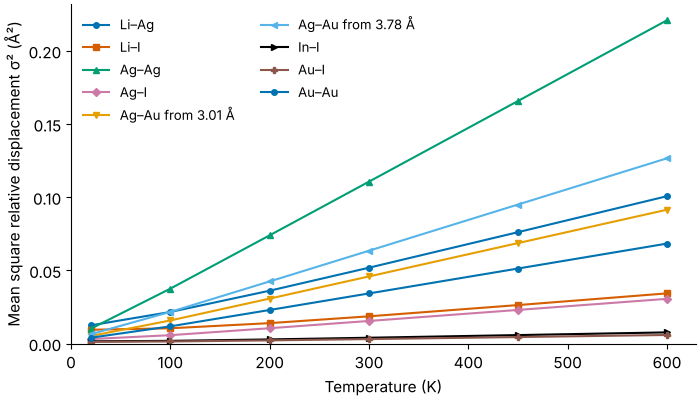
The mean σ² of each kind of near contact in S79. A stiff bond has a small value that rises slowly.

#### Pair distribution

Every pair within 13.5 Å adds a Gaussian of variance σ² at its distance. With ρᵢⱼ(r) the pairs of two elements per Å and per atom, each counted from both of its atoms, ρ the atoms per Å³ and w an element's weight, G(r) = Σ wᵢ·wⱼ·ρᵢⱼ(r)/(⟨w⟩²·r) − 4πr·ρ. Here ρ = 1/36.286. For X-rays w is taken as the atomic number, and for neutrons it is the natural element's scattering length in pymatgen's table. That length is negative for Li, whose pairs with the other elements give negative peaks. At 300 K, in 1/Å²:

| r (Å) | X-rays | neutrons |
| --- | --- | --- |
| 1.20 | −0.42 | −0.42 |
| 1.30 | −0.45 | −0.45 |
| 1.40 | −0.48 | −0.48 |
| 1.50 | −0.52 | −0.52 |
| 1.60 | −0.55 | −0.55 |
| 1.70 | −0.59 | −0.59 |
| 1.80 | −0.62 | −0.62 |
| 1.90 | −0.66 | −0.66 |
| 2.00 | −0.69 | −0.69 |
| 2.10 | −0.73 | −0.73 |
| 2.20 | −0.76 | −0.76 |
| 2.30 | −0.79 | −0.80 |
| 2.40 | −0.80 | −0.81 |
| 2.50 | 0.13 | 0.10 |
| 2.60 | 1.17 | 1.02 |
| 2.70 | 1.59 | 1.18 |
| 2.80 | 0.98 | 0.86 |
| 2.90 | 0.27 | 0.43 |
| 3.00 | −0.06 | 0.14 |
| 3.10 | −0.41 | −0.28 |
| 3.20 | −0.67 | −0.62 |
| 3.30 | −0.85 | −0.86 |
| 3.40 | −0.94 | −0.99 |
| 3.50 | −0.93 | −0.97 |
| 3.60 | −0.82 | −0.83 |
| 3.70 | −0.61 | −0.57 |
| 3.80 | −0.29 | −0.21 |
| 3.90 | 0.09 | 0.21 |
| 4.00 | 0.49 | 0.64 |
| 4.10 | 0.89 | 1.05 |
| 4.20 | 1.23 | 1.39 |
| 4.30 | 1.40 | 1.56 |
| 4.40 | 1.37 | 1.54 |
| 4.50 | 1.20 | 1.35 |
| 4.60 | 0.91 | 1.03 |
| 4.70 | 0.60 | 0.66 |
| 4.80 | 0.36 | 0.34 |
| 4.90 | 0.20 | 0.12 |
| 5.00 | 0.12 | 0.00 |
| 5.10 | 0.11 | −0.02 |
| 5.20 | −0.17 | −0.30 |
| 5.30 | −0.48 | −0.58 |
| 5.40 | −0.62 | −0.68 |
| 5.50 | −0.68 | −0.71 |
| 5.60 | −0.67 | −0.67 |
| 5.70 | −0.61 | −0.58 |
| 5.80 | −0.51 | −0.45 |
| 5.90 | −0.41 | −0.32 |
| 6.00 | −0.33 | −0.24 |
| 6.10 | −0.30 | −0.22 |
| 6.20 | −0.31 | −0.25 |
| 6.30 | −0.30 | −0.28 |
| 6.40 | −0.25 | −0.27 |
| 6.50 | −0.17 | −0.23 |
| 6.60 | −0.11 | −0.19 |
| 6.70 | −0.13 | −0.21 |
| 6.80 | −0.23 | −0.28 |
| 6.90 | −0.34 | −0.36 |
| 7.00 | −0.38 | −0.35 |
| 7.10 | −0.27 | −0.20 |
| 7.20 | 0.02 | 0.13 |
| 7.30 | 0.42 | 0.59 |
| 7.40 | 0.84 | 1.05 |
| 7.50 | 1.15 | 1.37 |
| 7.60 | 1.27 | 1.46 |
| 7.70 | 1.16 | 1.31 |
| 7.80 | 0.91 | 0.99 |
| 7.90 | 0.60 | 0.62 |
| 8.00 | 0.30 | 0.29 |

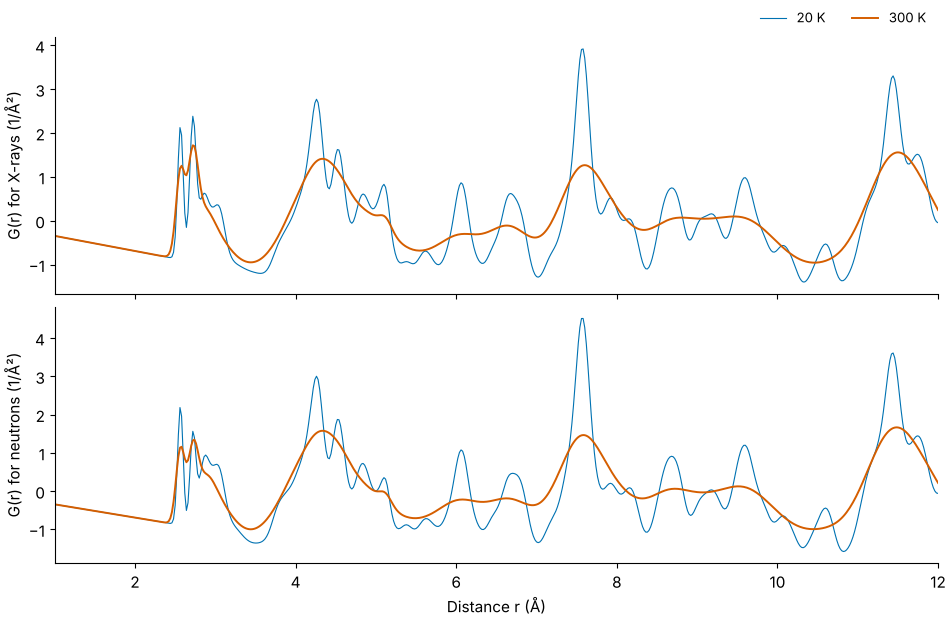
The reduced pair distribution function of S79 at 20 and 300 K, weighted for X-rays and for neutrons. The peaks' widths come from harmonic vibration alone, with no instrument's blur.

#### Kinetic energies and isotopes

An atom's kinetic energy K is half of its share of every mode's energy, and its mean force constant is its mass times its mean square angular frequency. K exceeds the classical 3kT/2 by an amount that, when hot, goes as the force constant over the mass, so among one element's sites the stiffest draws the heavy isotopes most. Modes too soft to count elsewhere are given their classical energy here. For a nominal isotope one unit heavier than the element's mean mass m, whether or not it has one, ln β = (K/kT − 3/2)/(m + 1), to first order in the mass. For the first site below at 300 K that is (44.903/25.852 − 1.5)/(6.94 + 1) = 29.84×10⁻³. Between two phases at equilibrium the difference of their 1000 ln β is the vibrational part of the fractionation, per thousand. In the heaviest elements the nucleus's size matters more.

| Element | Atoms | Nearest neighbour (Å) | K at 20 K (meV) | K at 300 K | K at 600 K | Force constant (N/m) | 1000 ln β at 300 K | At 600 K |
| --- | --- | --- | --- | --- | --- | --- | --- | --- |
| Li | 1 | 2.728 | 26.747 | 44.903 | 80.695 | 35 | 29.84 | 7.65 |
| Li | 1 | 2.708 | 26.440 | 44.808 | 80.647 | 34 | 29.37 | 7.53 |
| Li | 1 | 2.758 | 24.664 | 44.068 | 80.261 | 30 | 25.77 | 6.59 |
| Li | 1 | 2.749 | 24.961 | 44.148 | 80.301 | 30 | 26.16 | 6.69 |
| Ag | 1 | 2.804 | 6.511 | 39.212 | 77.774 | 37 | 0.15 | 0.04 |
| Ag | 1 | 2.862 | 6.525 | 39.202 | 77.769 | 36 | 0.15 | 0.04 |
| Ag | 1 | 2.803 | 6.548 | 39.217 | 77.776 | 38 | 0.16 | 0.04 |
| Ag | 1 | 2.840 | 6.962 | 39.264 | 77.800 | 42 | 0.17 | 0.04 |
| In | 1 | 2.718 | 11.957 | 40.344 | 78.347 | 144 | 0.52 | 0.13 |
| In | 1 | 2.718 | 11.940 | 40.338 | 78.344 | 144 | 0.52 | 0.13 |
| In | 1 | 2.718 | 11.974 | 40.355 | 78.353 | 146 | 0.53 | 0.13 |
| In | 1 | 2.720 | 11.974 | 40.366 | 78.359 | 147 | 0.53 | 0.13 |
| I | 1 | 2.720 | 6.954 | 39.364 | 77.852 | 60 | 0.18 | 0.04 |
| I | 1 | 2.568 | 8.653 | 39.603 | 77.971 | 84 | 0.25 | 0.06 |
| I | 1 | 2.571 | 8.786 | 39.620 | 77.980 | 85 | 0.25 | 0.06 |
| I | 1 | 2.721 | 7.649 | 39.442 | 77.890 | 67 | 0.20 | 0.05 |
| I | 1 | 2.715 | 6.942 | 39.365 | 77.852 | 60 | 0.18 | 0.04 |
| I | 1 | 2.718 | 7.254 | 39.381 | 77.859 | 61 | 0.18 | 0.05 |
| I | 1 | 2.568 | 8.654 | 39.602 | 77.971 | 84 | 0.25 | 0.06 |
| I | 1 | 2.721 | 6.949 | 39.362 | 77.850 | 59 | 0.18 | 0.04 |
| I | 1 | 2.718 | 7.230 | 39.378 | 77.858 | 61 | 0.18 | 0.05 |
| I | 1 | 2.724 | 6.953 | 39.363 | 77.851 | 60 | 0.18 | 0.04 |
| I | 1 | 2.570 | 8.790 | 39.621 | 77.980 | 86 | 0.26 | 0.06 |
| I | 1 | 2.723 | 7.657 | 39.440 | 77.889 | 67 | 0.20 | 0.05 |
| I | 1 | 2.708 | 6.891 | 39.365 | 77.852 | 60 | 0.18 | 0.04 |
| I | 1 | 2.565 | 8.251 | 39.563 | 77.951 | 80 | 0.24 | 0.06 |
| I | 1 | 2.563 | 8.314 | 39.594 | 77.968 | 83 | 0.25 | 0.06 |
| I | 1 | 2.718 | 6.959 | 39.367 | 77.853 | 60 | 0.18 | 0.04 |
| I | 1 | 2.721 | 6.985 | 39.370 | 77.854 | 60 | 0.18 | 0.05 |
| I | 1 | 2.723 | 6.789 | 39.339 | 77.839 | 57 | 0.17 | 0.04 |
| I | 1 | 2.564 | 8.214 | 39.561 | 77.950 | 80 | 0.24 | 0.06 |
| I | 1 | 2.720 | 6.831 | 39.350 | 77.844 | 58 | 0.17 | 0.04 |
| I | 1 | 2.723 | 6.906 | 39.357 | 77.848 | 59 | 0.18 | 0.04 |
| I | 1 | 2.724 | 6.809 | 39.346 | 77.842 | 58 | 0.17 | 0.04 |
| I | 1 | 2.565 | 8.385 | 39.598 | 77.969 | 83 | 0.25 | 0.06 |
| I | 1 | 2.722 | 6.759 | 39.340 | 77.839 | 57 | 0.17 | 0.04 |
| Au | 1 | 2.568 | 6.713 | 39.409 | 77.875 | 100 | 0.12 | 0.03 |
| Au | 1 | 2.568 | 6.732 | 39.412 | 77.876 | 100 | 0.12 | 0.03 |
| Au | 1 | 2.563 | 6.737 | 39.422 | 77.881 | 102 | 0.13 | 0.03 |
| Au | 1 | 2.565 | 6.723 | 39.418 | 77.879 | 101 | 0.13 | 0.03 |

### Limits

As a test, six supercells were drawn from the harmonic phonons' own distribution of displacements, with zero-point motion. This is the rms force that the harmonic constants miss in them, as a share of the whole, at the first of 100, 300 and 600 K where it passes 40%. A large share need not shift an element's mean frequency much.

| T (K) | All atoms of S79 | Li | Ag | In | I | Au |
| --- | --- | --- | --- | --- | --- | --- |
| 300 | 46% | 41% | 72% | 27% | 35% | 60% |

The motion is harmonic, so the peaks are symmetric. These values have no error bar of their own. In S79 46% of the rms force at 300 K isn't harmonic, so its values at that temperature and above are rough. No separate long-range electric term is added to the phonons, so the splitting of longitudinal from transverse optical modes is missing at Γ and rough near it. Neutrons are strongly absorbed by natural In, and that absorption is left out.
